# Simulated properties of Pd2SCl6, polymorph S4

The nominal charges in Pd2SCl6 are Pd +4, S -2 and Cl -1. A structure search gave the polymorphs and their orderings their names. “The learned potential” is the interatomic potential of that search. Our DFT code, like VASP, is a plane-wave DFT code. r²SCAN+EpsX is a hybrid whose share of exact exchange is set by the crystal's calculated ε∞. These logs supplement a report on the compound, whose other calculations supply the inputs that aren't derived here.

S4, an ordered state, as relaxed in r²SCAN+rVV10 with no U, in fractional coordinates:
P-1; a 6.512, b 7.078, c 10.579, α 108.6, β 94.3, γ 102.5
Pd 1g 0.000 0.500 0.500
Pd 2i 0.486 0.908 0.327
Pd 1h 0.500 0.500 0.500
S 2i 0.213 0.759 0.165
Cl 2i 0.737 0.511 0.953
Cl 2i 0.761 0.083 0.965
Cl 2i 0.244 0.934 0.482
Cl 2i 0.195 0.343 0.342
Cl 2i 0.260 0.098 0.811
Cl 2i 0.275 0.520 0.661
Pd has 4 S/Cl at 2.19–2.37 Å; S–Cl contacts of 2.03 Å.
By those neighbours, the Pd polyhedra share edges with one another and form isolated groups and chains. All the bonds between cations and anions together form isolated groups and chains.

A calculation below may use another cell or other axes, or relax the structure again.

## Magnetism of Pd2SCl6, polymorph S4

These runs look for the magnetic ground state. They fix a Hubbard U, try several fillings of the open shells, and go on to compare spin orders where there are any to compare.

Starting structure, polymorph S4, as r²SCAN+rVV10 relaxed it
atoms  volume (Å³ an atom)
18     24.748

Our DFT code, linear response in r²SCAN+U, polymorph S4, in a first state, with U in = Pd 4.0 eV, cell repeated 1×1×1
Crystal: 18 atoms, lattice volume = 445.468 Å³
Pd (atom 14 and its equivalents): n₀ = 8.9505, χ₀ = -0.1528 eV⁻¹, χ = -0.0951 eV⁻¹, U = 3.970 eV
Pd (atom 15 and its equivalents): n₀ = 9.0380, χ₀ = -0.1680 eV⁻¹, χ = -0.0944 eV⁻¹, U = 4.645 eV
Pd (atom 17 and its equivalents): n₀ = 8.9743, χ₀ = -0.1511 eV⁻¹, χ = -0.0942 eV⁻¹, U = 3.996 eV

Our DFT code, linear response in r²SCAN+U, polymorph S4, in the lowest state of the search below, with U in = Pd 4.31 eV, cell repeated 1×1×1
Crystal: 18 atoms, lattice volume = 445.468 Å³
Pd (atom 14 and its equivalents): n₀ = 8.9519, χ₀ = -0.1522 eV⁻¹, χ = -0.0948 eV⁻¹, U = 3.982 eV
Pd (atom 15 and its equivalents): n₀ = 9.0428, χ₀ = -0.1664 eV⁻¹, χ = -0.0938 eV⁻¹, U = 4.653 eV
Pd (atom 17 and its equivalents): n₀ = 8.9759, χ₀ = -0.1506 eV⁻¹, χ = -0.0939 eV⁻¹, U = 4.009 eV

U by element, polymorph S4. The U used comes from the state before the last search, as the mean over that element's sites, and the last column is how far it moves when recalculated in that search's lowest state
element  U used (eV)  from             change (eV)
Pd       4.31         linear response  0.01

Occupation-matrix control in r²SCAN+U, polymorph S4, Pd with 6 electrons: 9 of 9 starts converged (the shell has 5 high-spin fillings), and the lowest 9 are listed
start                         above lowest (eV an ion)  gap (eV)  moments (μB)
↑ z2 xz yz x2-y2 xy, ↓ xy     0.0000                    1.93      Pd |m| 0.00 to 0.00
↑ z2 xz yz x2-y2 xy, ↓ z2     0.0000                    1.93      Pd |m| 0.00 to 0.00
↑ z2 xz yz xy, ↓ xz yz        0.0000                    1.93      Pd |m| 0.00 to 0.00
↑ z2 xz yz xy, ↓ yz xy        0.0000                    1.93      Pd |m| 0.00 to 0.00
↑ xz yz xy, ↓ xz yz xy        0.0000                    1.93      Pd |m| 0.00 to 0.00
↑ z2 xz yz, ↓ z2 xz yz        0.0000                    1.93      Pd |m| 0.00 to 0.00
↑ z2 xz yz x2-y2 xy, ↓ yz     0.2711                    0.45      Pd |m| 0.00 to 1.26
↑ z2 xz yz x2-y2 xy, ↓ xz     0.2711                    0.45      Pd |m| 0.00 to 1.26
↑ z2 xz yz x2-y2 xy, ↓ x2-y2  0.2711                    0.45      Pd |m| 0.00 to 1.26

Our DFT code, U-ramping in r²SCAN+U, polymorph S4 (some columns)
ramp step   1: up U = 0.0000 eV  F+E_penalty+E_count = -42766.16090941 eV  (n_scf = 22, accepted)
ramp step   2: up U = 0.2500 eV  F+E_penalty+E_count = -42765.83943303 eV  (n_scf = 10, accepted)
ramp step   3: up U = 0.5000 eV  F+E_penalty+E_count = -42765.51975418 eV  (n_scf = 10, accepted)
ramp step   4: up U = 1.0000 eV  F+E_penalty+E_count = -42764.88552815 eV  (n_scf = 11, accepted)
ramp step   5: up U = 1.5000 eV  F+E_penalty+E_count = -42764.25774596 eV  (n_scf = 11, accepted)
ramp step   6: up U = 2.2500 eV  F+E_penalty+E_count = -42763.32721750 eV  (n_scf = 11, accepted)
ramp step   7: up U = 3.0000 eV  F+E_penalty+E_count = -42762.40893341 eV  (n_scf = 11, accepted)
ramp step   8: up U = 3.7500 eV  F+E_penalty+E_count = -42761.50178456 eV  (n_scf = 11, accepted)
ramp step   9: up U = 4.3100 eV  F+E_penalty+E_count = -42760.83112994 eV  (n_scf = 10, accepted)

The routes to the ground state at that U, polymorph S4. Each is named for its start, which the run is free to leave. The fillings tried have the nominal charge's count of electrons, or one within an electron of it. Where none of them beat the state that the search began with, an element's lowest filling is that state's
route                          E (eV)        gap (eV)  moments (μB)
lowest of all                  -42760.83113  1.932     Pd -0.00,-0.00,-0.00,-0.00
each element's lowest filling  -42760.83113  1.932     Pd +0.00,+0.00,+0.00,+0.00
Our code's search              -42760.83113  1.932     Pd +0.00,+0.00,+0.00,+0.00
U-ramping                      -42760.83113  1.932     Pd -0.00,-0.00,-0.00,-0.00

Unlike fillings after relaxation of the cell and atoms in r²SCAN+U+D4, polymorph S4
state      atoms  volume (Å³ an atom)  space group  E (eV)        gap (eV)  moments (μB)
filling 1  18     25.263               P-1          -42762.61804  1.967     Pd +0.00,+0.00,+0.00,+0.00
filling 2  18     24.346               P-1          -42762.30389  1.337     Pd +1.30,+0.01,+0.01,-0.00

The same in HSE06+D4, polymorph S4
state      E (eV)        gap (eV)  moments (μB)
filling 1  -42679.64533  2.566     Pd +0.00,+0.00,+0.00,+0.00
filling 2  -42679.01747  1.657     Pd +1.29,+0.01,+0.01,+0.01

The lowest order after its own relaxation in r²SCAN+U+D4, polymorph S4
state         atoms  volume (Å³ an atom)  space group  E (eV)        gap (eV)  moments (μB)
lowest order  18     25.263               P-1          -42762.61617  1.98      Pd +0.00,+0.00,+0.00,+0.00

Our DFT code, high-frequency dielectric tensor by linear response in HSE06, polymorph S4, and the hybrid's share of exact exchange
  3.952    0.003    0.012
  0.003    3.131    0.063
  0.012    0.063    4.361
3 / trace = 3 / 11.444 = 0.262
Our DFT code warned that the k-mesh looks too coarse for this response.

On the structure relaxed in r2SCAN+EpsX+D4, polymorph S4 (18 atoms, P-1, 25.342 Å³ an atom). The gaps are between the points of a coarse k-mesh, and so are upper limits
method and order              E (eV)        gap (eV)  net moment (μB)  moments (μB)
r2SCAN+EpsX+D4, lowest order  -42761.38448  3.719     0.0              Pd +0.00,+0.00,+0.00,+0.00
HSE06+D4, lowest order        -42679.69696  2.662     0.0              Pd +0.00,+0.00,+0.00,+0.00

### Limits

An order is the lowest only among the collinear ones that were tried, and on the one state of the open shells that they started from. Any temperature is for classical spins with fitted couplings. For an open f shell that isn't half filled, those leave out the shell's large anisotropy, and the temperature is no prediction.

## Charges and bonding of Pd2SCl6 in polymorph S4

It is one ordered structure, in space group P-1.

Bader's analysis divides space at the surfaces across which the electron density has no gradient, so that each nucleus has a basin. The basins were found in the density of all electrons, rebuilt from the projector-augmented waves, with the weights of Yu and Trinkle in critic2. The smooth valence density was then added up in them, since a grid can't resolve the cusps at the nuclei.

The cell has 18 atoms, and these vectors in Å, which fix the axes x, y and z and all fractional coordinates: a₁ = (6.5115, 0.0589, -0.0142); a₂ = (-1.5992, 6.8945, -0.0175); a₃ = (-0.7302, -3.6166, 9.9145). The density is that of r²SCAN+rVV10 in VASP at 600 eV, on a 4×4×3 mesh of k-points, and is tabulated on a grid of 96×108×160 points.

```
       N       E                     dE             d eps       ncg     rms          rms(c)
DAV:   1    -0.178731267099E+03   -0.17873E+03   -0.36099E+00  5632   0.106E+01    0.289E+00
DAV:   2    -0.178739012501E+03   -0.77454E-02   -0.24428E-01  9008   0.328E+00    0.207E+00
DAV:   3    -0.178739973885E+03   -0.96138E-03   -0.27539E-02  8299   0.135E+00    0.965E-01
DAV:   4    -0.178740268062E+03   -0.29418E-03   -0.10117E-02  8952   0.110E+00    0.201E-01
DAV:   5    -0.178740107190E+03    0.16087E-03   -0.13413E-03  8176   0.399E-01    0.949E-02
DAV:   6    -0.178740092789E+03    0.14401E-04   -0.35652E-04  8248   0.126E-01    0.464E-02
DAV:   7    -0.178740095091E+03   -0.23016E-05   -0.52989E-05  7312   0.801E-02
   1 F= -.17874010E+03 E0= -.17874010E+03  d E =-.827707E-55
```

This is critic2's table, with the atoms in order of atomic number. Volumes are in bohr³, each of 0.14818 Å³. The last column has the valence electrons in each basin, and the columns cp, ncp and mult, which label the sites, aren't used. Nor are Pop and Lap, the sums of the whole density and its Laplacian, which the cusps spoil.

```
* Integrated atomic properties
# Integrable properties 1 to 4
# Id   cp   ncp   Name  Z   mult     Volume            Pop             Lap          electrons
  1    1    1      S    16  --   1.21969886E+02  1.50633128E+01 -1.11275223E+01  5.43522815E+00
  2    2    1      S    16  --   1.21969886E+02  1.50633128E+01 -1.11275223E+01  5.43522815E+00
  3    3    2      Cl   17  --   1.87443304E+02  1.68006700E+01  7.98775228E+01  7.16286267E+00
  4    4    3      Cl   17  --   1.98301808E+02  1.72198276E+01  7.11534155E-01  7.15104057E+00
  5    5    4      Cl   17  --   1.71743576E+02  1.72590646E+01 -1.48633332E+02  7.40477010E+00
  6    6    4      Cl   17  --   1.71743576E+02  1.72590646E+01 -1.48633332E+02  7.40477010E+00
  7    7    3      Cl   17  --   1.98301808E+02  1.72198276E+01  7.11534186E-01  7.15104057E+00
  8    8    2      Cl   17  --   1.87443304E+02  1.68006700E+01  7.98775227E+01  7.16286267E+00
  9    9    5      Cl   17  --   1.82922462E+02  1.71006787E+01  7.25659723E+00  7.34832375E+00
  10   10   6      Cl   17  --   1.93062338E+02  1.75698442E+01  3.51684809E-01  7.44797685E+00
  11   11   7      Cl   17  --   1.97002287E+02  1.71304726E+01 -6.86378646E+01  7.34984212E+00
  12   12   5      Cl   17  --   1.82922462E+02  1.71006787E+01  7.25659697E+00  7.34832375E+00
  13   13   7      Cl   17  --   1.97002287E+02  1.71304726E+01 -6.86378648E+01  7.34984212E+00
  14   14   6      Cl   17  --   1.93062338E+02  1.75698442E+01  3.51684799E-01  7.44797685E+00
  15   15   8      Pd   46  --   1.17142716E+02  2.76403903E+02  5.76740625E+01  1.72888216E+01
  16   16   9      Pd   46  --   1.29328320E+02  4.38789521E+01 -3.21372784E+01  1.73910334E+01
  17   17   9      Pd   46  --   1.29328320E+02  4.38789521E+01 -3.21372784E+01  1.73910334E+01
  18   18   10     Pd   46  --   1.25473871E+02  2.76445187E+02  2.87003255E+02  1.73290255E+01
------------------------------------------------------------------------------------------------
  Sum                            3.00616455E+03  8.76894736E+02 -6.54267751E-11  1.68000002E+02
```

critic2 took 5.0 s, reading the grids included, with 16 threads (AMD EPYC).

The basins hold 168.000 of the cell's 168 valence electrons, and fill 445.47 of its 445.47 Å³. An atom's charge is the valence count that the calculation gives it, less the electrons N in its basin. Its radius is that of a sphere of the basin's volume.

| Site | Atoms | Fractional position | Valence | N | Charge (e) | Volume (Å³) | Radius (Å) |
| --- | --- | --- | --- | --- | --- | --- | --- |
| Pd1 | 1 | 0.000 0.500 0.500 | 18 | 17.289 | +0.711 | 17.36 | 1.61 |
| Pd2 | 2 | 0.486 0.908 0.327 | 18 | 17.391 | +0.609 | 19.16 | 1.66 |
| Pd3 | 1 | 0.500 0.500 0.500 | 18 | 17.329 | +0.671 | 18.59 | 1.64 |
| S | 2 | 0.213 0.759 0.165 | 6 | 5.435 | +0.565 | 18.07 | 1.63 |
| Cl1 | 2 | 0.737 0.511 0.953 | 7 | 7.163 | -0.163 | 27.78 | 1.88 |
| Cl2 | 2 | 0.761 0.083 0.965 | 7 | 7.151 | -0.151 | 29.39 | 1.91 |
| Cl3 | 2 | 0.244 0.934 0.482 | 7 | 7.405 | -0.405 | 25.45 | 1.82 |
| Cl4 | 2 | 0.195 0.343 0.342 | 7 | 7.348 | -0.348 | 27.11 | 1.86 |
| Cl5 | 2 | 0.260 0.098 0.811 | 7 | 7.448 | -0.448 | 28.61 | 1.90 |
| Cl6 | 2 | 0.275 0.520 0.661 | 7 | 7.350 | -0.350 | 29.19 | 1.91 |

For an error bar the charges were found again in r²SCAN with lighter settings: 500 eV, a 2×2×1 mesh, a grid of 80×90×128 points and no rVV10.

```
* Integrated atomic properties
# Integrable properties 1 to 4
# Id   cp   ncp   Name  Z   mult     Volume            Pop             Lap          electrons
  1    1    1      S    16  --   1.21816925E+02  1.64518939E+01  4.33846249E+01  5.43004474E+00
  2    2    1      S    16  --   1.21816925E+02  1.64518939E+01  4.33846255E+01  5.43004474E+00
  3    3    2      Cl   17  --   1.87518015E+02  2.32773210E+01  1.10275203E+00  7.16493743E+00
  4    4    3      Cl   17  --   1.98342552E+02  1.66275942E+01 -3.30114705E+00  7.15280067E+00
  5    5    4      Cl   17  --   1.71737433E+02  1.67465935E+01  1.91268007E+02  7.40624524E+00
  6    6    4      Cl   17  --   1.71737433E+02  1.67465935E+01  1.91268007E+02  7.40624524E+00
  7    7    3      Cl   17  --   1.98342552E+02  1.66275942E+01 -3.30114705E+00  7.15280067E+00
  8    8    2      Cl   17  --   1.87518015E+02  2.32773210E+01  1.10275034E+00  7.16493743E+00
  9    9    5      Cl   17  --   1.82810535E+02  1.70105348E+01 -6.28244547E+01  7.34996061E+00
  10   10   6      Cl   17  --   1.93031120E+02  1.93719176E+01  3.86758495E+00  7.44791884E+00
  11   11   7      Cl   17  --   1.96933935E+02  1.74070781E+01  8.09831529E+01  7.35152320E+00
  12   12   5      Cl   17  --   1.82810535E+02  1.70105348E+01 -6.28244542E+01  7.34996061E+00
  13   13   7      Cl   17  --   1.96933935E+02  1.74070781E+01  8.09831556E+01  7.35152320E+00
  14   14   6      Cl   17  --   1.93031120E+02  1.93719176E+01  3.86758495E+00  7.44791884E+00
  15   15   8      Pd   46  --   1.17244274E+02  4.63314321E+02  3.74896307E+01  1.72869375E+01
  16   16   9      Pd   46  --   1.29389644E+02  4.96419053E+01  5.33351082E+01  1.73890772E+01
  17   17   9      Pd   46  --   1.29389644E+02  4.96419053E+01  5.33351082E+01  1.73890772E+01
  18   18   10     Pd   46  --   1.25759954E+02  4.63357589E+02 -6.53120889E+02  1.73280425E+01
------------------------------------------------------------------------------------------------
  Sum                            3.00616455E+03  1.27974159E+03 -7.79891707E-11  1.67999996E+02
```

critic2 took 2.4 s, reading the grids included, with 16 threads (Intel(R) Xeon(R) Processor).

Then they were found with those settings in the hybrid HSE06.

```
       N       E                     dE             d eps       ncg     rms          rms(c)
DAV:   1    -0.628493957629E+02   -0.62849E+02   -0.21486E+00  1056   0.120E+01    0.324E+00
DAV:   2    -0.629181010066E+02   -0.68705E-01   -0.39242E-01  1184   0.372E+00    0.266E+00
DAV:   3    -0.629181857099E+02   -0.84703E-04   -0.25771E-02  1240   0.872E-01    0.244E+00
DAV:   4    -0.629161056335E+02    0.20801E-02   -0.35025E-03   916   0.388E-01    0.186E+00
DAV:   5    -0.629148495801E+02    0.12561E-02   -0.82047E-04   484   0.263E-01    0.142E+00
DAV:   6    -0.629142487166E+02    0.60086E-03   -0.86331E-04   464   0.183E-01    0.106E+00
DAV:   7    -0.629140039887E+02    0.24473E-03   -0.53422E-04   444   0.184E-01    0.798E-01
DAV:   8    -0.629138948645E+02    0.10912E-03   -0.36725E-04   432   0.179E-01    0.597E-01
DAV:   9    -0.629138616958E+02    0.33169E-04   -0.31196E-04   432   0.139E-01    0.444E-01
DAV:  10    -0.629138556665E+02    0.60293E-05   -0.19576E-04   432   0.140E-01    0.329E-01
DAV:  11    -0.629138604153E+02   -0.47487E-05   -0.14575E-04   424   0.997E-02    0.243E-01
DAV:  12    -0.629138679263E+02   -0.75110E-05   -0.91042E-05   408   0.982E-02    0.179E-01
DAV:  13    -0.629138746137E+02   -0.66874E-05   -0.63317E-05   408   0.700E-02    0.131E-01
DAV:  14    -0.629138804825E+02   -0.58688E-05   -0.41885E-05   400   0.653E-02
   1 F= -.62913880E+02 E0= -.62913880E+02  d E =-.488415E-60
```

```
* Integrated atomic properties
# Integrable properties 1 to 4
# Id   cp   ncp   Name  Z   mult     Volume            Pop             Lap          electrons
  1    1    1      S    16  --   1.21163196E+02  1.64354446E+01  4.24665634E+01  5.41407451E+00
  2    2    1      S    16  --   1.21163196E+02  1.64354446E+01  4.24668620E+01  5.41407450E+00
  3    3    2      Cl   17  --   1.87479473E+02  2.32755560E+01  2.30337637E+00  7.16394879E+00
  4    4    3      Cl   17  --   1.98340714E+02  1.66253457E+01 -3.36807513E+00  7.15129878E+00
  5    5    4      Cl   17  --   1.72099894E+02  1.67510495E+01  1.48411128E+02  7.41048226E+00
  6    6    4      Cl   17  --   1.72099894E+02  1.67510495E+01  1.48411154E+02  7.41048228E+00
  7    7    3      Cl   17  --   1.98340714E+02  1.66253457E+01 -3.36807525E+00  7.15129881E+00
  8    8    2      Cl   17  --   1.87479473E+02  2.32755560E+01  2.30344165E+00  7.16394881E+00
  9    9    5      Cl   17  --   1.83126241E+02  1.70191872E+01 -6.14572800E+01  7.35861937E+00
  10   10   6      Cl   17  --   1.93452787E+02  1.93875603E+01  3.85224082E+00  7.46387386E+00
  11   11   7      Cl   17  --   1.97371839E+02  1.74149675E+01  8.13055555E+01  7.35950287E+00
  12   12   5      Cl   17  --   1.83126239E+02  1.70191871E+01 -6.14574243E+01  7.35861936E+00
  13   13   7      Cl   17  --   1.97371835E+02  1.74149675E+01  8.13052343E+01  7.35950275E+00
  14   14   6      Cl   17  --   1.93452787E+02  1.93875603E+01  3.85223327E+00  7.46387386E+00
  15   15   8      Pd   46  --   1.16758082E+02  4.63307551E+02  3.02466034E+01  1.72713303E+01
  16   16   9      Pd   46  --   1.29065248E+02  4.96418434E+01  4.53357514E+01  1.73879151E+01
  17   17   9      Pd   46  --   1.29065245E+02  4.96418427E+01  4.53357208E+01  1.73879151E+01
  18   18   10     Pd   46  --   1.25207692E+02  4.63347280E+02 -5.47945010E+02  1.73092344E+01
------------------------------------------------------------------------------------------------
  Sum                            3.00616455E+03  1.27975674E+03  8.60609362E-11  1.67999996E+02
```

The error bar is the root of the sum of the squares of the two changes in each element's mean. It covers the settings and the choice between these two functionals, and not the choice of how to divide space.

| Element | First run (e) | Lighter settings (e) | HSE06 (e) | ± |
| --- | --- | --- | --- | --- |
| Pd | +0.650 | +0.652 | +0.661 | 0.009 |
| S | +0.565 | +0.570 | +0.586 | 0.017 |
| Cl | -0.311 | -0.312 | -0.318 | 0.006 |

Hirshfeld's rule divides space otherwise. It shares the density at each point among the atoms in proportion to their free, neutral densities, and usually gives smaller charges. Here it was applied to the smooth valence density of the first run.

```
* Integrated atomic properties
# Integrable properties 1 to 4
# Id   cp   ncp   Name  Z   mult     Volume            Pop             Lap          electrons
  1    1    1      S    16  --   1.47617711E+02  1.54661070E+01  1.29541847E+00  5.84190871E+00
  2    2    1      S    16  --   1.47617711E+02  1.54661070E+01  1.29541847E+00  5.84190871E+00
  3    3    2      Cl   17  --   1.81524917E+02  1.66450823E+01 -3.11076179E-01  7.00641615E+00
  4    4    3      Cl   17  --   1.91381067E+02  1.70739177E+01 -2.88345134E-01  7.00425494E+00
  5    5    4      Cl   17  --   1.61124707E+02  1.70523544E+01 -5.09109578E-02  7.19969712E+00
  6    6    4      Cl   17  --   1.61124707E+02  1.70523544E+01 -5.09109577E-02  7.19969712E+00
  7    7    3      Cl   17  --   1.91381067E+02  1.70739177E+01 -2.88345134E-01  7.00425494E+00
  8    8    2      Cl   17  --   1.81524917E+02  1.66450823E+01 -3.11076179E-01  7.00641615E+00
  9    9    5      Cl   17  --   1.73142245E+02  1.69222416E+01  1.28538246E-01  7.17156046E+00
  10   10   6      Cl   17  --   1.76766722E+02  1.73954817E+01 -1.46141854E-01  7.27458386E+00
  11   11   7      Cl   17  --   1.85413702E+02  1.69502978E+01  1.09203078E-01  7.17132348E+00
  12   12   5      Cl   17  --   1.73142245E+02  1.69222416E+01  1.28538246E-01  7.17156046E+00
  13   13   7      Cl   17  --   1.85413702E+02  1.69502978E+01  1.09203078E-01  7.17132348E+00
  14   14   6      Cl   17  --   1.76766722E+02  1.73954817E+01 -1.46141854E-01  7.27458386E+00
  15   15   8      Pd   46  --   1.39674572E+02  2.76775759E+02 -2.05095555E-01  1.76572214E+01
  16   16   9      Pd   46  --   1.44486671E+02  4.41546979E+01 -4.93033939E-01  1.76621157E+01
  17   17   9      Pd   46  --   1.44486671E+02  4.41546979E+01 -4.93033939E-01  1.76621157E+01
  18   18   10     Pd   46  --   1.43574492E+02  2.76798616E+02 -2.82207895E-01  1.76790601E+01
------------------------------------------------------------------------------------------------
  Sum                            3.00616455E+03  8.76894736E+02  2.07487871E-09  1.68000002E+02
```

critic2 took 7.0 s, reading the grids included, with 16 threads (AMD EPYC).

| Element | Valence | Mean N | Hirshfeld charge (e) | Bader charge (e) |
| --- | --- | --- | --- | --- |
| Pd | 18 | 17.665 | +0.335 | +0.650 |
| S | 6 | 5.842 | +0.158 | +0.565 |
| Cl | 7 | 7.138 | -0.138 | -0.311 |

The nominal charges are oxidation states that were assumed with the composition, and not calculated, so they need not be this structure's. Against them the mean Bader charges are Pd +0.65 for +4 (16%), S +0.56 for -2 (the opposite sign) and Cl -0.31 for -1 (31%).

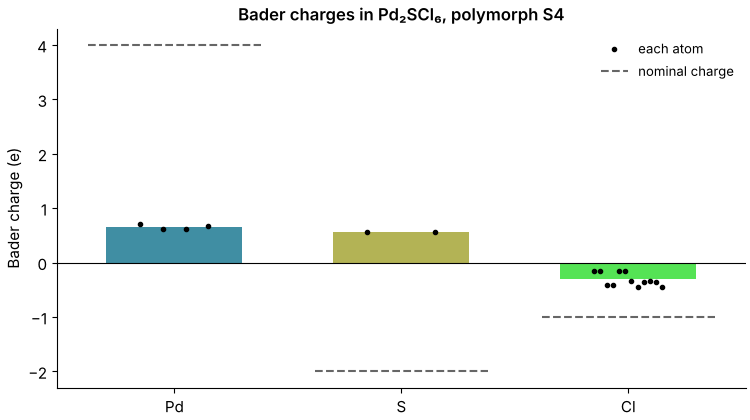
The Bader charge of each atom (dots) and each element's mean (bars), with the assumed nominal charges (dashed).

Neighbours are pairs with no third atom in the sphere that they span, and within 1.2 times either atom's nearest distance, with each distance scaled by the two covalent radii. A contact with under a fifth of the density of the densest one between the same elements is left out, as is one whose line dips twice. Along each pair's straight line the density of all electrons was interpolated, and its least value found. That lies close to the bond critical point of an unbent bond. It is low where closed shells touch, and higher where electrons are shared. Its place divides the distance into two radii.

| Pair | Distance (Å) | In the cell | Least density (e/Å³) | First radius (Å) | Second radius (Å) |
| --- | --- | --- | --- | --- | --- |
| S–Cl2 | 2.028 | 2 | 1.072 | 0.95 | 1.07 |
| S–Cl1 | 2.030 | 2 | 1.066 | 0.95 | 1.08 |
| Pd2–S | 2.187 | 2 | 0.864 | 1.09 | 1.09 |
| Pd2–Cl5 | 2.283 | 2 | 0.652 | 1.12 | 1.16 |
| Pd3–Cl4 | 2.313 | 2 | 0.599 | 1.11 | 1.20 |
| Pd1–Cl4 | 2.318 | 2 | 0.590 | 1.11 | 1.21 |
| Pd3–Cl6 | 2.320 | 2 | 0.590 | 1.11 | 1.21 |
| Pd1–Cl6 | 2.326 | 2 | 0.581 | 1.12 | 1.21 |
| Pd2–Cl3 | 2.349 | 2 | 0.556 | 1.13 | 1.22 |
| Pd2–Cl3 | 2.370 | 2 | 0.527 | 1.14 | 1.23 |

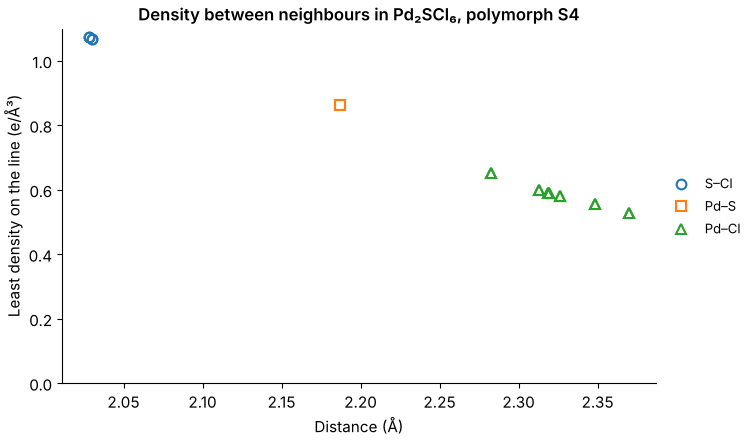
The least electron density on the straight line between each pair of neighbours, against their distance.

This is the density in e/Å³ along the densest contact of each pair of elements, against the share of the way from the first atom to the second.

| Share | S–Cl, 2.03 Å | Pd–S, 2.19 Å | Pd–Cl, 2.28 Å |
| --- | --- | --- | --- |
| 0.15 | 16 | 22.1 | 19.5 |
| 0.20 | 4.12 | 12.1 | 11.3 |
| 0.25 | 1.78 | 7.18 | 6.29 |
| 0.30 | 1.35 | 3.77 | 3.12 |
| 0.35 | 1.22 | 2.02 | 1.58 |
| 0.40 | 1.13 | 1.23 | 0.929 |
| 0.45 | 1.08 | 0.93 | 0.69 |
| 0.50 | 1.08 | 0.864 | 0.656 |
| 0.55 | 1.15 | 0.931 | 0.745 |
| 0.60 | 1.3 | 1.08 | 0.929 |
| 0.65 | 1.51 | 1.28 | 1.2 |
| 0.70 | 1.74 | 1.49 | 1.55 |
| 0.75 | 2.09 | 1.77 | 1.9 |
| 0.80 | 3.76 | 3.09 | 2.62 |
| 0.85 | 14.3 | 11.4 | 8.11 |

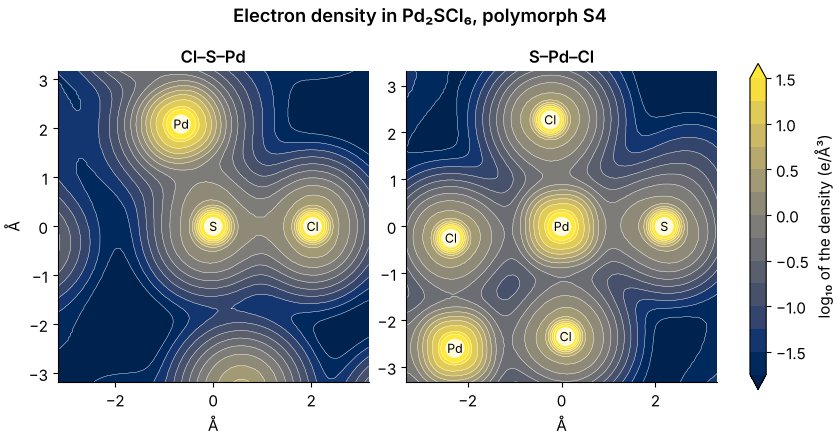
The density of all electrons in planes through Cl–S–Pd and S–Pd–Cl, with contours a quarter of a decade apart. Atoms within 0.35 Å of a plane are labelled.

The electron localisation function, ELF, is near 1 where electrons pair, 0.5 in a uniform gas, and near 0 between closed shells. It was found from the smooth valence orbitals on a grid of 40×42×64 points, so it is only qualitative near a nucleus, and means nothing inside the cores. These are its values along the same lines.

| Share | S–Cl | Pd–S | Pd–Cl |
| --- | --- | --- | --- |
| 0.25 | 0.62 | 0.56 | 0.54 |
| 0.30 | 0.76 | 0.45 | 0.42 |
| 0.35 | 0.81 | 0.31 | 0.27 |
| 0.40 | 0.81 | 0.23 | 0.18 |
| 0.45 | 0.80 | 0.25 | 0.20 |
| 0.50 | 0.79 | 0.43 | 0.37 |
| 0.55 | 0.78 | 0.68 | 0.61 |
| 0.60 | 0.78 | 0.84 | 0.77 |
| 0.65 | 0.75 | 0.90 | 0.83 |
| 0.70 | 0.69 | 0.91 | 0.82 |
| 0.75 | 0.58 | 0.87 | 0.76 |

| Pair | Mean ELF where the density is least |
| --- | --- |
| S–Cl | 0.79 |
| Pd–S | 0.43 |
| Pd–Cl | 0.26 |

Its maxima above 0.6 that lie over 0.45 Å from every nucleus mark bonding pairs, lone pairs, or the closed outer shell of an anion or a cation. One this close to a heavy atom can lie inside its core. In a void with almost no density the function is unreliable. Those over 0.5 Å beyond the nearest atom's covalent radius aren't listed. This is the highest beside each site.

| Nearest site | ELF | Fractional position | Distance (Å) | Next nearest | Its distance (Å) |
| --- | --- | --- | --- | --- | --- |
| S | 0.98 | 0.100 0.738 0.188 | 0.79 | Cl1 | 2.41 |
| Cl2 | 0.93 | 0.875 0.119 0.000 | 0.76 | S | 2.27 |
| Cl1 | 0.93 | 0.150 0.429 0.016 | 0.76 | S | 2.29 |
| Cl4 | 0.92 | 0.800 0.619 0.719 | 0.77 | Pd3 | 2.69 |
| Cl6 | 0.92 | 0.300 0.619 0.719 | 0.75 | Pd1 | 2.69 |
| Cl3 | 0.92 | 0.175 0.000 0.469 | 0.75 | Pd2 | 2.68 |
| Cl5 | 0.91 | 0.850 0.929 0.234 | 0.79 | Pd2 | 2.62 |
| Pd1 | 0.73 | 0.925 0.524 0.500 | 0.55 | Cl4 | 1.95 |
| Pd3 | 0.72 | 0.425 0.452 0.500 | 0.53 | Cl4 | 1.99 |
| Pd2 | 0.71 | 0.575 0.929 0.328 | 0.56 | Cl5 | 1.87 |

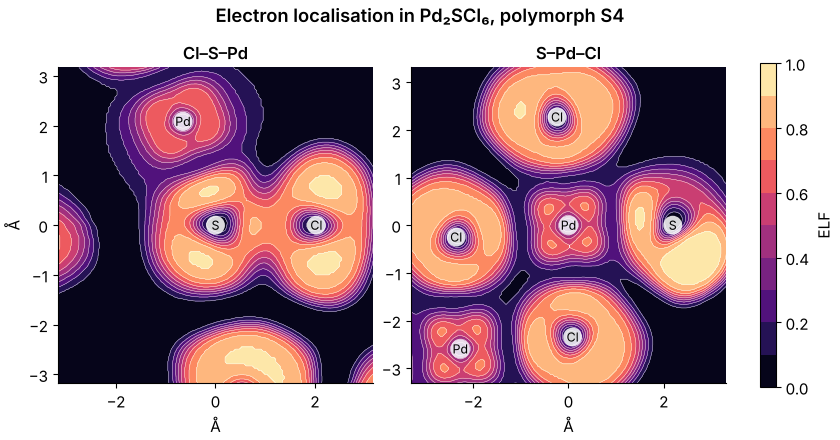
The electron localisation function of the valence electrons in planes through Cl–S–Pd and S–Pd–Cl. Atoms within 0.35 Å of a plane are labelled, and values inside their cores mean nothing. Any specks or ragged edges where the density is low are numerical noise.

VASP averages an electron's electrostatic energy in the smooth density over a small sphere round each nucleus. Between atoms of one element, a lower energy tends to bind the core electrons more tightly. It isn't a core level, which also feels exchange and correlation, and the true shape of the atom's own shells inside its sphere. So calculated core levels can split by more or less. These are VASP's values in eV, with the atoms in order of atomic number.

```
 average (electrostatic) potential at core
       1-145.0607       2-145.0607       3-152.3909       4-152.3683       5-151.5266
       6-151.5266       7-152.3683       8-152.3909       9-151.7668      10-150.5218
      11-151.7207      12-151.7668      13-151.7207      14-150.5218      15-100.2254
      16-100.6444      17-100.6444      18-100.3705
```

| Site | Energy at the core (eV) | Below the element's mean (eV) | Madelung potential of the Bader charges (V) | Of the nominal charges (V) |
| --- | --- | --- | --- | --- |
| Pd1 | -100.225 | -0.25 | -5.35 | -13.06 |
| Pd2 | -100.644 | +0.17 | -3.68 | -22.93 |
| Pd3 | -100.371 | -0.10 | -4.39 | -9.42 |
| S | -145.061 | 0.00 | -3.57 | +5.07 |
| Cl1 | -152.391 | +0.68 | +1.35 | -13.31 |
| Cl2 | -152.368 | +0.65 | +0.78 | -12.75 |
| Cl3 | -151.527 | -0.19 | +4.76 | +29.38 |
| Cl4 | -151.767 | +0.05 | +3.94 | +23.38 |
| Cl5 | -150.522 | -1.19 | +2.87 | +3.07 |
| Cl6 | -151.721 | 0.00 | +3.87 | +24.06 |

The Madelung potentials are Ewald sums over point charges at the other nuclei. A higher one binds electrons more tightly, but it leaves out the atom's own charge and the shapes of its neighbours, so it need not follow small shifts. Their energy, E = ½ Σ qV, is -0.77 eV per atom with the Bader charges and -11.15 with the nominal ones.

## Thermal expansion and heat capacity of polymorph S4

The phonons here are calculated in the learned interatomic potential that was used for the structure search.

A harmonic crystal doesn't expand. A real one does because its frequencies change with strain, so that straining it can lower the phonons' free energy at the cost of some elastic energy. Two routes are taken. The first expands to first order about the static structure, which gives every direction. The second finds the least of the free energy over several volumes, which also gives the bulk modulus against temperature, but it keeps the static shape of the cell at each volume. Neither includes the change of frequency that the phonons' own amplitudes bring.

### Polymorph S4

The structure (P-1, 18 atoms) was taken from DFT and relaxed again in the learned potential, since phonons need a structure at rest in the forces that are used. Its volume went from 24.748 to 24.841 Å³ per atom, a change of 0.4%, and the furthest that an atom moved within the cell was 0.077 Å. The conventional cell is then a = 6.510, b = 7.141 and c = 10.545 Å, with α = 108.4°, β = 93.7° and γ = 103.6°.

The force constants come from moving each of the 18 atoms of the primitive cell by ±0.02 Å along three axes, in a supercell of 1656 atoms. On a mesh of 12×12×8 wave vectors, which avoids Γ, the frequencies reach 15.64 THz and average 6.04 THz. The lowest is 0.07 THz, so none is imaginary.

The mesh's modes are spread as follows, per atom of the crystal. Each mode is divided among the elements by their shares of its kinetic energy.

| Frequency (THz) | All | S | Cl | Pd |
| --- | --- | --- | --- | --- |
| 0.00 to 0.52 | 0.0416 | 0.0023 | 0.0199 | 0.0194 |
| 0.52 to 1.04 | 0.1530 | 0.0108 | 0.0786 | 0.0636 |
| 1.04 to 1.56 | 0.1825 | 0.0130 | 0.1109 | 0.0586 |
| 1.56 to 2.09 | 0.2109 | 0.0137 | 0.1376 | 0.0597 |
| 2.09 to 2.61 | 0.2018 | 0.0114 | 0.1506 | 0.0397 |
| 2.61 to 3.13 | 0.1810 | 0.0101 | 0.1284 | 0.0425 |
| 3.13 to 3.65 | 0.1479 | 0.0043 | 0.1039 | 0.0396 |
| 3.65 to 4.17 | 0.2576 | 0.0033 | 0.2045 | 0.0498 |
| 4.17 to 4.69 | 0.1145 | 0.0028 | 0.0907 | 0.0211 |
| 4.69 to 5.21 | 0.1550 | 0.0084 | 0.1055 | 0.0410 |
| 5.21 to 5.73 | 0.1320 | 0.0061 | 0.0756 | 0.0504 |
| 7.30 to 7.82 | 0.1111 | 0.0272 | 0.0817 | 0.0022 |
| 7.82 to 8.34 | 0.0556 | 0.0000 | 0.0552 | 0.0003 |
| 8.34 to 8.86 | 0.1667 | 0.0104 | 0.1473 | 0.0090 |
| 8.86 to 9.38 | 0.1481 | 0.0004 | 0.1275 | 0.0202 |
| 9.38 to 9.90 | 0.1389 | 0.0003 | 0.1152 | 0.0234 |
| 9.90 to 10.43 | 0.2182 | 0.0542 | 0.0983 | 0.0656 |
| 10.43 to 10.95 | 0.0503 | 0.0020 | 0.0287 | 0.0197 |
| 10.95 to 11.47 | 0.0617 | 0.0132 | 0.0262 | 0.0224 |
| 11.47 to 11.99 | 0.0494 | 0.0119 | 0.0193 | 0.0182 |
| 15.12 to 15.64 | 0.2222 | 0.1276 | 0.0943 | 0.0003 |

#### Heat capacity and entropy

With x = hν/kT, a mode adds k·x²eˣ/(eˣ − 1)² to the heat capacity, k[x/(eˣ − 1) − ln(1 − e⁻ˣ)] to the entropy, and hν/2 + kT ln(1 − e⁻ˣ) to the free energy. These are averaged over the mesh, and given per atom. The mean square frequency is 54.23 THz², which corresponds to a Debye temperature of (h/k)·√(5⟨ν²⟩/3) = 456 K.

| T (K) | Free energy (meV) | Energy (meV) | Entropy (k) | Cv (k) | Cv (J/(g K)) |
| --- | --- | --- | --- | --- | --- |
| 0 | 37.46 | 37.46 | 0.0000 | 0.0000 | 0.0000 |
| 30 | 37.12 | 38.06 | 0.3658 | 0.5748 | 0.0940 |
| 40 | 36.72 | 38.66 | 0.5626 | 0.7999 | 0.1308 |
| 50 | 36.15 | 39.43 | 0.7629 | 0.9981 | 0.1632 |
| 75 | 33.98 | 42.04 | 1.2471 | 1.3991 | 0.2288 |
| 100 | 30.80 | 45.40 | 1.6944 | 1.7140 | 0.2803 |
| 125 | 26.70 | 49.37 | 2.1049 | 1.9644 | 0.3212 |
| 150 | 21.76 | 53.83 | 2.4811 | 2.1604 | 0.3533 |
| 200 | 9.60 | 63.77 | 3.1429 | 2.4311 | 0.3975 |
| 250 | −5.18 | 74.63 | 3.7047 | 2.5969 | 0.4247 |
| 300 | −22.21 | 86.06 | 4.1882 | 2.7026 | 0.4419 |
| 350 | −41.19 | 97.86 | 4.6104 | 2.7728 | 0.4534 |
| 400 | −61.87 | 109.92 | 4.9840 | 2.8215 | 0.4614 |
| 450 | −84.08 | 122.16 | 5.3185 | 2.8563 | 0.4671 |
| 500 | −107.66 | 134.52 | 5.6208 | 2.8820 | 0.4713 |
| 600 | −158.44 | 159.52 | 6.1496 | 2.9165 | 0.4769 |
| 700 | −213.42 | 184.75 | 6.6009 | 2.9379 | 0.4804 |
| 800 | −272.03 | 210.13 | 6.9942 | 2.9521 | 0.4827 |
| 900 | −333.83 | 235.62 | 7.3425 | 2.9619 | 0.4843 |
| 1000 | −398.48 | 261.17 | 7.6549 | 2.9690 | 0.4855 |

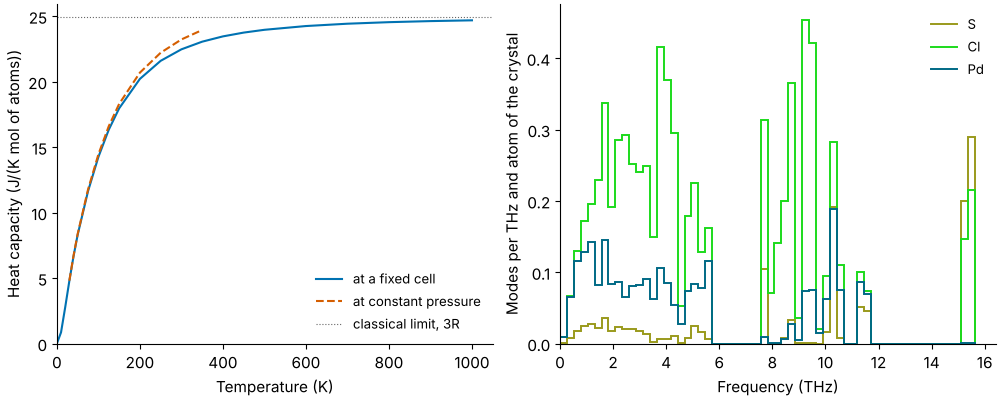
The lattice's heat capacity in S4 (left), and the density of the phonons from which it comes, divided among the elements by their shares of each mode's kinetic energy (right). The curve at constant pressure ends before the strain from warming passes 1.7% in the mean or 3% in one direction.

#### Stiffness

The cell was strained by ±0.6% in each of the six Voigt directions, with shears as engineering strains, and its atoms were relaxed each time. x, y and z are the Cartesian axes in which the conventional cell's unit vectors are a = (1.000, −0.001, −0.001), b = (−0.233, 0.972, 0.001), c = (−0.064, −0.340, 0.938). Stresses are in GPa, and positive in tension.

| Strain | xx | yy | zz | yz | xz | xy | Energy (meV/atom) | Largest shift (Å) |
| --- | --- | --- | --- | --- | --- | --- | --- | --- |
| +xx | 0.191 | 0.057 | 0.058 | −0.003 | 0.009 | 0.015 | 0.088 | 0.028 |
| −xx | −0.197 | −0.064 | −0.062 | 0.002 | −0.009 | −0.017 | 0.091 | 0.027 |
| +yy | 0.059 | 0.085 | 0.078 | −0.002 | −0.008 | −0.004 | 0.040 | 0.011 |
| −yy | −0.062 | −0.090 | −0.082 | 0.002 | 0.009 | 0.005 | 0.042 | 0.012 |
| +zz | 0.057 | 0.076 | 0.187 | 0.007 | −0.011 | −0.004 | 0.088 | 0.020 |
| −zz | −0.062 | −0.083 | −0.203 | −0.007 | 0.012 | 0.005 | 0.093 | 0.019 |
| +yz | −0.004 | −0.002 | 0.007 | 0.020 | 0.008 | 0.010 | 0.009 | 0.010 |
| −yz | 0.002 | 0.001 | −0.007 | −0.020 | −0.008 | −0.010 | 0.009 | 0.010 |
| +xz | 0.008 | −0.009 | −0.012 | 0.008 | 0.020 | 0.010 | 0.010 | 0.011 |
| −xz | −0.010 | 0.008 | 0.011 | −0.008 | −0.021 | −0.011 | 0.010 | 0.011 |
| +xy | 0.015 | −0.005 | −0.005 | 0.010 | 0.011 | 0.018 | 0.008 | 0.007 |
| −xy | −0.017 | 0.005 | 0.004 | −0.010 | −0.011 | −0.018 | 0.008 | 0.007 |

Each column of the stiffness is the difference between two such stresses over 0.012. So C₁₁ = (0.191 − (−0.197))/0.012 = 32.3 GPa. Making the matrix symmetric and giving it the relaxed structure's symmetry changes no entry by more than 0.1 GPa.

| C (GPa) | xx | yy | zz | yz | xz | xy |
| --- | --- | --- | --- | --- | --- | --- |
| xx | 32.3 | 10.1 | 10.0 | −0.5 | 1.5 | 2.7 |
| yy | 10.1 | 14.6 | 13.3 | −0.3 | −1.4 | −0.8 |
| zz | 10.0 | 13.3 | 32.5 | 1.2 | −1.9 | −0.8 |
| yz | −0.5 | −0.3 | 1.2 | 3.3 | 1.3 | 1.7 |
| xz | 1.5 | −1.4 | −1.9 | 1.3 | 3.4 | 1.8 |
| xy | 2.7 | −0.8 | −0.8 | 1.7 | 1.8 | 3.0 |

Its least eigenvalue is 1.0 GPa, so it resists every strain. Its inverse is the compliance S, and one over the sum of S's upper left nine entries is the static bulk modulus under even pressure, 13.4 GPa.

#### Grüneisen parameters

The force constants were calculated again in each of the twelve strained cells. A mode with eigenvector e and angular frequency ω then has γᵢ = −⟨e|∂D/∂εᵢ|e⟩/(2ω²) = −∂ln ω/∂εᵢ, where D is the dynamical matrix, and its volume parameter is the mean of γ along x, y and z. The optical modes at Γ are these. Modes within 0.005 THz share their mean. No separate long-range electric term is added to the phonons, so the splitting of longitudinal from transverse optical modes is missing at Γ and rough near it.

| Mode | THz | Mostly | γ xx | γ yy | γ zz | γ volume |
| --- | --- | --- | --- | --- | --- | --- |
| 4 | 0.46 | Pd 50% | 12.27 | 4.09 | 2.53 | 6.29 |
| 5 | 0.79 | Cl 53% | 2.41 | 5.38 | 1.04 | 2.94 |
| 6 | 0.91 | Cl 53% | 1.73 | 3.71 | −0.19 | 1.75 |
| 7 | 1.35 | Cl 97% | 3.57 | 3.52 | 1.08 | 2.72 |
| 8 | 1.61 | Cl 96% | 5.31 | 2.44 | 1.27 | 3.01 |
| 9 | 1.62 | Cl 85% | 1.12 | 1.56 | 2.61 | 1.76 |
| 10 | 1.84 | Cl 61% | 1.88 | 1.59 | 2.97 | 2.14 |
| 11 | 1.95 | Pd 45% | 0.53 | 1.36 | 2.49 | 1.46 |
| 12 | 2.12 | Cl 58% | 2.98 | 2.66 | 1.13 | 2.26 |
| 13 | 2.33 | Cl 77% | 0.97 | 1.61 | 3.02 | 1.87 |
| 14 | 2.35 | Cl 94% | 5.23 | 0.80 | 1.36 | 2.46 |
| 15 | 2.60 | Cl 78% | 1.52 | 1.52 | 3.28 | 2.11 |
| 16 | 2.64 | Cl 84% | 2.47 | 1.96 | 2.35 | 2.26 |
| 17 | 2.86 | Pd 84% | 0.01 | 0.26 | 0.41 | 0.23 |
| 18 | 3.10 | Cl 72% | 1.53 | 1.44 | 2.22 | 1.73 |
| 19 | 3.24 | Cl 83% | 2.18 | 1.11 | 1.53 | 1.61 |
| 20 | 3.83 | Cl 93% | 0.92 | 1.04 | 1.08 | 1.01 |
| 21 | 3.96 | Cl 70% | 0.66 | 0.46 | 1.06 | 0.72 |
| 22 | 3.96 | Cl 68% | 0.66 | 0.46 | 1.06 | 0.72 |
| 23 | 4.02 | Cl 73% | 0.92 | 0.51 | 0.33 | 0.59 |
| 24 | 4.10 | Cl 84% | 0.95 | 0.81 | 1.81 | 1.19 |
| 25 | 4.16 | Cl 94% | 1.05 | 0.77 | 0.81 | 0.88 |
| 26 | 4.38 | Cl 89% | 1.41 | 0.62 | 1.57 | 1.20 |
| 27 | 4.77 | Cl 65% | 0.76 | 0.11 | 0.16 | 0.34 |
| 28 | 4.89 | Cl 74% | 0.26 | 0.20 | 0.70 | 0.39 |
| 29 | 5.00 | Cl 61% | 0.15 | 0.19 | 0.93 | 0.42 |
| 30 | 5.17 | Cl 57% | 0.30 | 0.09 | 0.32 | 0.24 |
| 31 | 5.65 | Pd 51% | −0.04 | 0.08 | 0.15 | 0.06 |
| 32 | 5.65 | Cl 61% | −0.04 | 0.08 | 0.15 | 0.06 |
| 33 | 7.59 | Cl 73% | 0.07 | 0.39 | 0.62 | 0.36 |
| 34 | 7.72 | Cl 75% | 0.12 | 0.31 | 0.53 | 0.32 |
| 35 | 7.92 | Cl 99% | 0.45 | −0.03 | 0.07 | 0.16 |
| 36 | 8.24 | Cl 100% | 0.31 | 0.07 | 0.06 | 0.15 |
| 37 | 8.60 | Cl 79% | 0.34 | 0.23 | 0.70 | 0.42 |
| 38 | 8.61 | Cl 86% | 0.34 | 0.21 | 0.69 | 0.41 |
| 39 | 9.17 | Cl 96% | 0.17 | 0.16 | 0.21 | 0.18 |
| 40 | 9.32 | Cl 61% | −0.03 | 0.16 | 0.04 | 0.05 |
| 41 | 9.33 | Cl 95% | 0.37 | 0.26 | 0.22 | 0.28 |
| 42 | 9.45 | Cl 100% | 0.56 | 0.05 | 0.10 | 0.24 |
| 43 | 9.53 | Cl 79% | 0.29 | 0.17 | 0.67 | 0.38 |
| 44 | 10.01 | Cl 59% | 0.40 | 0.19 | 0.04 | 0.21 |
| 45 | 10.13 | S 43% | 0.37 | 0.24 | 0.72 | 0.44 |
| 46 | 10.25 | Cl 57% | 0.77 | 0.08 | 0.06 | 0.30 |
| 47 | 10.29 | S 57% | 0.39 | 0.30 | 0.91 | 0.53 |
| 48 | 10.49 | Cl 61% | 0.13 | 0.03 | 0.08 | 0.08 |
| 49 | 11.26 | Cl 43% | 0.30 | 0.18 | 0.48 | 0.32 |
| 50 | 11.52 | Cl 39% | 0.25 | 0.18 | 0.48 | 0.30 |
| 51 | 15.25 | S 58% | 0.07 | 0.01 | 0.14 | 0.07 |
| 52 | 15.30 | S 57% | −0.01 | 0.00 | 0.01 | 0.00 |
| 53 | 15.45 | S 58% | 0.03 | −0.04 | 0.12 | 0.03 |
| 54 | 15.61 | S 57% | 0.03 | 0.07 | 0.08 | 0.06 |

Over the whole mesh, with the branches numbered by frequency at each wave vector:

| Branch | Range (THz) | Mean γ | Its standard deviation | Heat capacity at 300 K (k) | Mostly |
| --- | --- | --- | --- | --- | --- |
| 1 | 0.07 to 1.04 | 1.42 | 1.13 | 0.994 | Cl 51% |
| 2 | 0.15 to 1.14 | 1.97 | 0.80 | 0.999 | Cl 49% |
| 3 | 0.22 to 1.18 | 2.20 | 0.83 | 0.998 | Cl 51% |
| 4 | 0.49 to 1.32 | 2.36 | 0.81 | 0.998 | Cl 53% |
| 5 | 0.71 to 1.46 | 2.25 | 0.71 | 0.997 | Cl 55% |
| 6 | 0.90 to 1.65 | 2.37 | 0.59 | 0.996 | Cl 58% |
| 7 | 1.30 to 1.70 | 2.26 | 0.43 | 0.995 | Cl 69% |
| 8 | 1.39 to 1.83 | 2.32 | 0.42 | 0.994 | Cl 66% |
| 9 | 1.61 to 1.97 | 2.33 | 0.39 | 0.993 | Cl 65% |
| 10 | 1.70 to 2.09 | 2.08 | 0.41 | 0.992 | Cl 67% |
| 11 | 1.78 to 2.26 | 1.86 | 0.45 | 0.991 | Cl 69% |
| 12 | 2.06 to 2.36 | 1.98 | 0.43 | 0.990 | Cl 71% |
| 13 | 2.18 to 2.58 | 2.03 | 0.40 | 0.988 | Cl 75% |
| 14 | 2.34 to 2.72 | 1.98 | 0.38 | 0.987 | Cl 78% |
| 15 | 2.45 to 2.85 | 1.73 | 0.51 | 0.985 | Cl 78% |
| 16 | 2.63 to 3.03 | 1.37 | 0.55 | 0.983 | Cl 70% |
| 17 | 2.81 to 3.11 | 1.19 | 0.37 | 0.981 | Cl 68% |
| 18 | 2.90 to 3.25 | 1.17 | 0.30 | 0.980 | Cl 70% |
| 19 | 3.17 to 3.41 | 1.16 | 0.32 | 0.978 | Cl 72% |
| 20 | 3.29 to 3.83 | 0.76 | 0.21 | 0.973 | Cl 69% |
| 21 | 3.55 to 3.94 | 0.86 | 0.15 | 0.971 | Cl 78% |
| 22 | 3.66 to 3.98 | 0.74 | 0.36 | 0.970 | Cl 73% |
| 23 | 3.73 to 4.04 | 0.86 | 0.24 | 0.968 | Cl 79% |
| 24 | 3.88 to 4.13 | 1.04 | 0.19 | 0.967 | Cl 84% |
| 25 | 4.01 to 4.30 | 0.85 | 0.22 | 0.964 | Cl 86% |
| 26 | 4.09 to 4.45 | 0.89 | 0.29 | 0.962 | Cl 82% |
| 27 | 4.22 to 4.79 | 0.46 | 0.27 | 0.958 | Cl 66% |
| 28 | 4.48 to 5.00 | 0.42 | 0.08 | 0.952 | Cl 70% |
| 29 | 4.90 to 5.10 | 0.46 | 0.08 | 0.948 | Cl 70% |
| 30 | 4.97 to 5.30 | 0.38 | 0.11 | 0.945 | Cl 63% |
| 31 | 5.19 to 5.64 | 0.18 | 0.17 | 0.941 | Cl 56% |
| 32 | 5.55 to 5.65 | 0.14 | 0.10 | 0.936 | Cl 58% |
| 33 | 7.57 to 7.72 | 0.37 | 0.02 | 0.884 | Cl 73% |
| 34 | 7.65 to 7.75 | 0.36 | 0.03 | 0.883 | Cl 74% |
| 35 | 7.93 to 8.42 | 0.06 | 0.05 | 0.869 | Cl 99% |
| 36 | 8.25 to 8.64 | 0.21 | 0.08 | 0.861 | Cl 97% |
| 37 | 8.58 to 8.65 | 0.37 | 0.09 | 0.856 | Cl 87% |
| 38 | 8.59 to 8.76 | 0.45 | 0.03 | 0.854 | Cl 81% |
| 39 | 9.10 to 9.25 | 0.28 | 0.06 | 0.839 | Cl 92% |
| 40 | 9.25 to 9.37 | 0.15 | 0.06 | 0.833 | Cl 91% |
| 41 | 9.32 to 9.46 | 0.13 | 0.06 | 0.832 | Cl 75% |
| 42 | 9.44 to 9.54 | 0.24 | 0.06 | 0.829 | Cl 93% |
| 43 | 9.50 to 9.64 | 0.32 | 0.09 | 0.826 | Cl 76% |
| 44 | 9.83 to 10.19 | 0.16 | 0.09 | 0.810 | Cl 57% |
| 45 | 10.13 to 10.24 | 0.41 | 0.07 | 0.805 | Cl 41% |
| 46 | 10.22 to 10.34 | 0.40 | 0.09 | 0.802 | S 38% |
| 47 | 10.25 to 10.40 | 0.28 | 0.12 | 0.801 | Cl 48% |
| 48 | 10.38 to 10.61 | 0.16 | 0.05 | 0.795 | Cl 57% |
| 49 | 11.23 to 11.37 | 0.33 | 0.01 | 0.768 | Cl 43% |
| 50 | 11.46 to 11.58 | 0.30 | 0.01 | 0.760 | Cl 39% |
| 51 | 15.24 to 15.33 | 0.04 | 0.02 | 0.622 | S 58% |
| 52 | 15.30 to 15.42 | 0.02 | 0.03 | 0.619 | S 57% |
| 53 | 15.40 to 15.53 | 0.05 | 0.02 | 0.615 | S 57% |
| 54 | 15.47 to 15.64 | 0.03 | 0.01 | 0.611 | S 57% |

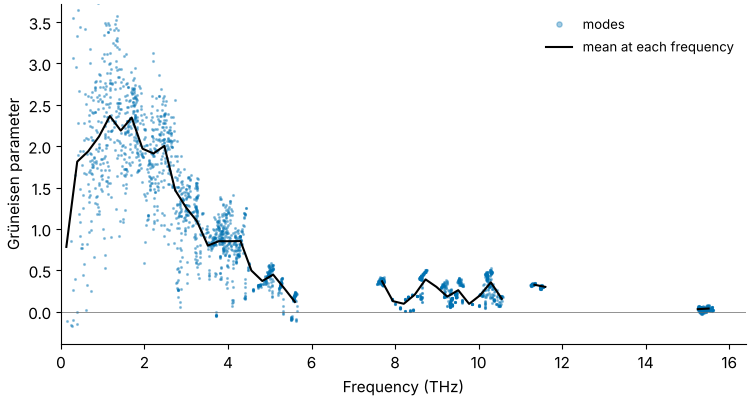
The volume Grüneisen parameters of 2,500 modes of S4 picked at random from the mesh, of which 13 lie outside the plot. A positive one softens as the crystal swells. Modes with a negative one hold 1.6% of the heat capacity at 300 K.

#### Expansion to first order

Warming at a fixed cell builds up a thermal pressure, positive in compression, whose slope with temperature is Σ c·γᵢ/V over the modes, where c is a mode's heat capacity. Letting the cell yield turns that into α = S·Σ c·γ/V. At 300 K, Cv = 2.7026 k per atom and V = 24.841 Å³ per atom, so Cv/V = 1.5021 MPa/K.

| Direction | γ, weighted by heat capacity | Thermal pressure's slope (MPa/K) | α (10⁻⁶/K) |
| --- | --- | --- | --- |
| xx | 0.973 | 1.462 | 19.91 |
| yy | 0.941 | 1.413 | 72.17 |
| zz | 1.027 | 1.542 | 7.21 |
| yz | 0.051 | 0.077 | 31.89 |
| xz | −0.154 | −0.231 | −83.80 |
| xy | 0.047 | 0.071 | 58.30 |

The first three add up to a volume coefficient of 99.3×10⁻⁶/K, and the shears are engineering strains. The tensor's principal values are −37.7, 51.7, 85.3×10⁻⁶/K. Zero-point motion alone swells the static cell by 0.64% in volume. The heat capacity at constant pressure adds T·V·α·C·α, which is 0.0908 k per atom at 300 K.

| T (K) | γ = αBV/Cv | α along a (10⁻⁶/K) | along b | along c | α volume | Volume over the static one (%) | Cp (J/(K mol of atoms)) |
| --- | --- | --- | --- | --- | --- | --- | --- |
| 30 | 2.029 | 3.99 | 43.66 | −7.48 | 48.26 | 0.705 | 4.799 |
| 40 | 1.813 | 6.82 | 48.78 | −4.75 | 60.02 | 0.759 | 6.690 |
| 50 | 1.653 | 9.19 | 51.70 | −2.45 | 68.30 | 0.823 | 8.362 |
| 75 | 1.390 | 13.12 | 54.88 | 1.65 | 80.49 | 1.011 | 11.761 |
| 100 | 1.226 | 15.38 | 55.89 | 4.34 | 86.96 | 1.221 | 14.449 |
| 125 | 1.118 | 16.81 | 56.22 | 6.24 | 90.92 | 1.444 | 16.601 |
| 150 | 1.046 | 17.77 | 56.31 | 7.60 | 93.54 | 1.675 | 18.301 |
| 200 | 0.960 | 18.92 | 56.28 | 9.34 | 96.64 | 2.151 | 20.692 |
| 250 | 0.915 | 19.54 | 56.20 | 10.34 | 98.30 | 2.639 | 22.210 |
| 300 | 0.888 | 19.91 | 56.13 | 10.96 | 99.29 | 3.133 | 23.225 |
| 350 | 0.871 | 20.14 | 56.08 | 11.36 | 99.92 | 3.631 | 23.945 |

Under 30 K the mesh is too coarse for the few modes that count. By 400 K the strain from warming has passed 1.7% in the mean or 3% in one direction, and a theory of first order gives no value.

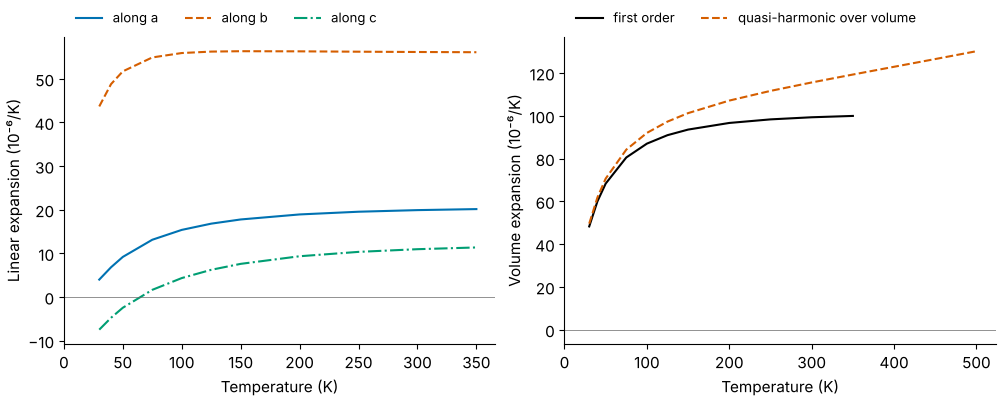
The coefficients of thermal expansion of S4, along the conventional cell's axes to first order (left) and of its volume (right). The first-order curves end before the strain from warming passes 1.7% in the mean or 3% in one direction. The quasi-harmonic curve ends where its least free energy leaves the volumes in the fit, or at 1,000 K.

#### The quasi-harmonic approximation over volume

At each of these volumes the cell's shape and the atoms were relaxed in the static potential, and the phonons were calculated again. Energies are in meV per atom, the static one being measured from the static minimum.

| Change (%) | Volume (Å³/atom) | Static energy | Static pressure (GPa) | Lowest mode (THz) | Mean (THz) | Phonons' free energy at 0 K | 300 K | 600 K | 900 K | In the fit |
| --- | --- | --- | --- | --- | --- | --- | --- | --- | --- | --- |
| −3.5 | 23.971 | 1.42 | 0.552 | 0.09 | 6.123 | 37.98 | −19.82 | −153.76 | −326.85 | yes |
| −2.0 | 24.344 | 0.44 | 0.294 | 0.08 | 6.083 | 37.74 | −20.92 | −155.90 | −330.05 | yes |
| −1.0 | 24.592 | 0.11 | 0.141 | 0.08 | 6.060 | 37.59 | −21.56 | −157.15 | −331.91 | yes |
| 0.0 | 24.841 | 0.00 | 0.000 | 0.07 | 6.038 | 37.46 | −22.22 | −158.45 | −333.86 | yes |
| 1.0 | 25.089 | 0.10 | −0.128 | 0.06 | 6.017 | 37.33 | −22.86 | −159.70 | −335.73 | yes |
| 2.0 | 25.338 | 0.39 | −0.245 | 0.07 | 5.998 | 37.21 | −23.49 | −160.94 | −337.58 | yes |
| 3.5 | 25.710 | 1.15 | −0.400 | 0.06 | 5.969 | 37.03 | −24.41 | −162.76 | −340.30 | yes |
| 5.0 | 26.083 | 2.23 | −0.531 | 0.05 | 5.943 | 36.87 | −25.33 | −164.57 | −343.00 | yes |
| 7.0 | 26.580 | 4.11 | −0.675 | 0.05 | 5.914 | 36.68 | −26.46 | −166.80 | −346.33 | yes |
| 9.5 | 27.201 | 7.01 | −0.811 | 0.12i | 5.881 | 36.48 | −27.77 | −169.36 | −350.14 | no |

Modes that are imaginary or under 0.1 THz are left out of the sums, and take their entropy with them. So the fit uses the longest run of volumes round the static one in which a real lowest mode keeps a third of its frequency, the share that is left out changes by under 0.05%, the cell relaxed, and the results lie on smooth curves.

The static energy is fitted by a third-order Birch–Murnaghan curve, which gives the calculated pressures within 0.01 GPa, and the phonons' free energy by a parabola, which misses it at 300 K by at most 0.037 meV per atom. Their sum F is least at the equilibrium volume. There B = V·∂²F/∂V², α = (∂s/∂V)/B with s the entropy, and Cp = Cv + T·V·B·α².

| T (K) | Volume (Å³/atom) | B (GPa) | α volume (10⁻⁶/K) | The same to first order | Cp (J/(K mol of atoms)) |
| --- | --- | --- | --- | --- | --- |
| 0 | 25.0011 | 13.2 | 0.0 | 0.0 | 0.000 |
| 50 | 25.0480 | 12.9 | 70.6 | 68.3 | 8.407 |
| 75 | 25.0969 | 12.7 | 84.2 | 80.5 | 11.788 |
| 100 | 25.1530 | 12.5 | 92.0 | 87.0 | 14.461 |
| 125 | 25.2123 | 12.3 | 97.3 | 90.9 | 16.600 |
| 150 | 25.2749 | 12.1 | 101.2 | 93.5 | 18.289 |
| 200 | 25.4073 | 11.7 | 107.1 | 96.6 | 20.660 |
| 250 | 25.5468 | 11.2 | 111.6 | 98.3 | 22.164 |
| 300 | 25.6923 | 10.8 | 115.6 | 99.3 | 23.170 |
| 350 | 25.8435 | 10.4 | 119.3 | 99.9 | 23.886 |
| 400 | 26.0007 | 10.0 | 122.9 | none | 24.427 |
| 450 | 26.1631 | 9.6 | 126.5 | none | 24.857 |
| 500 | 26.3313 | 9.2 | 130.2 | none | 25.216 |

By 600 K the least free energy has left the volumes in the fit, and no value is given.

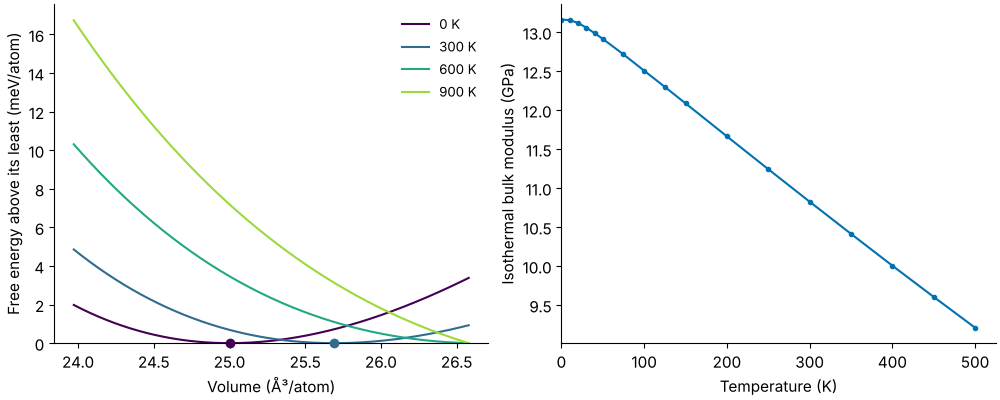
The fitted quasi-harmonic free energy of S4 against volume, each curve measured from its own lowest value, with a dot on each minimum that lies inside the range (left). The bulk modulus is the curvature at the minimum (right).

#### Error bars

The first-order calculation was repeated with a supercell of 720 atoms, a mesh of 8×8×6 and strains of ±1.0%. Its lowest mode is 0.11 THz. At 300 K the two runs give the following.

| Run | α along a (10⁻⁶/K) | along b | along c | α volume | γ = αBV/Cv | Static B (GPa) | Cp (J/(K mol of atoms)) | Entropy (J/(K mol of atoms)) |
| --- | --- | --- | --- | --- | --- | --- | --- | --- |
| Main | 19.91 | 56.13 | 10.96 | 99.29 | 0.89 | 13.43 | 23.23 | 34.82 |
| Repeated | 20.48 | 55.63 | 9.93 | 98.79 | 0.88 | 13.45 | 23.22 | 34.84 |

The fit over volume was repeated without an outer volume.

| Fit | B (GPa) | α volume (10⁻⁶/K) |
| --- | --- | --- |
| All volumes | 10.82 | 115.56 |
| Without the smallest | 10.64 | 117.66 |
| Without the largest | 10.87 | 115.23 |

| Value | Source | Arithmetic | Change |
| --- | --- | --- | --- |
| Volume expansion, first order (10⁻⁶/K) | supercell, mesh and strain | 98.79 − 99.29 | −0.50 |
| Volume expansion, first order (10⁻⁶/K) | the two theories | 115.56 − 99.29 | 16.27 |
| Volume expansion, quasi-harmonic over volume (10⁻⁶/K) | the two theories | 99.29 − 115.56 | −16.27 |
| Volume expansion, quasi-harmonic over volume (10⁻⁶/K) | the fit's range | 117.66 − 115.56 | 2.10 |
| Grüneisen parameter, αBV/Cv | supercell, mesh and strain | 0.88 − 0.89 | −0.01 |
| Grüneisen parameter, αBV/Cv | the two theories | 16.27 × 0.0089, which is BV/Cv in 10⁶ K | 0.14 |
| Cp (J/(K mol of atoms)) | supercell, mesh and strain | 23.22 − 23.23 | −0.01 |
| Cp (J/(K mol of atoms)) | the expansion's bar | 2 × 16.28/174.76 × 0.75, which is Cp − Cv; 174.76 is the sum of the principal expansions without their signs | 0.14 |
| Vibrational entropy (J/(K mol of atoms)) | supercell, mesh and strain | 34.84 − 34.82 | 0.02 |
| Static bulk modulus (GPa) | supercell, mesh and strain | 13.45 − 13.43 | 0.02 |
| Bulk modulus, quasi-harmonic over volume (GPa) | the fit's range | 10.64 − 10.82 | −0.18 |

A value's bar is the root of the sum of the squares of its changes, and at least one in the last place that is printed.

### The polymorph's values

| At 300 K | Value | Error bar | The bar covers |
| --- | --- | --- | --- |
| Volume expansion, first order (10⁻⁶/K) | 99.3 | ±16.3 | supercell, mesh and strain; the two theories |
| Volume expansion, quasi-harmonic over volume (10⁻⁶/K) | 115.6 | ±16.4 | the two theories; the fit's range |
| Grüneisen parameter, αBV/Cv | 0.89 | ±0.14 | supercell, mesh and strain; the two theories |
| Cp (J/(K mol of atoms)) | 23.23 | ±0.14 | supercell, mesh and strain; the expansion's bar |
| Vibrational entropy (J/(K mol of atoms)) | 34.82 | ±0.02 | supercell, mesh and strain |
| Static bulk modulus (GPa) | 13.4 | ±0.1 | supercell, mesh and strain |
| Bulk modulus, quasi-harmonic over volume (GPa) | 10.8 | ±0.2 | the fit's range |
| Cp (J/(g K)) | 0.457 | ±0.003 | supercell, mesh and strain; the expansion's bar |
| Debye temperature of the hot limit, from the mean square frequency (K) | 456 | not calculated | nothing |

The linear expansion of S4 at 300 K, to first order and in 10⁻⁶/K, is:

| Run | Along a | Along b | Along c | Least principal value | Middle | Greatest |
| --- | --- | --- | --- | --- | --- | --- |
| Main | 19.9 | 56.1 | 11.0 | −37.7 | 51.7 | 85.3 |
| Repeated with other settings | 20.5 | 55.6 | 9.9 | −39.0 | 52.7 | 85.1 |

As a test, six supercells were drawn from the harmonic phonons' own distribution of displacements, with zero-point motion. This is the rms force that the harmonic constants miss in them, as a share of the whole, at the first of 100, 300 and 600 K where it passes 40%. The test's supercell is smaller than the phonons', and has harmonic constants of its own. A large share need not shift an element's mean frequency much.

| T (K) | All atoms of S4 | S | Cl | Pd |
| --- | --- | --- | --- | --- |
| 600 | 43% | 45% | 47% | 32% |

No bar covers anharmonicity beyond the quasi-harmonic level or the functional's error. In S4 43% of the rms force at 600 K isn't harmonic, so its values at that temperature and above are rough. No separate long-range electric term is added to the phonons, so the splitting of longitudinal from transverse optical modes is missing at Γ and rough near it. Values above room temperature assume that the phase survives.

## Thermal conductivity of the lattice of polymorph S4

The phonons here are calculated in the learned interatomic potential that was used for the structure search.

Phonons carry heat in two ways. Each mode travels as a particle until it is scattered, which gives κ = Σ c·v·v·τ/V from its heat capacity c, group velocity v and lifetime τ. Where branches lie closer together than their widths, heat also passes between them like a wave. That second part, the coherence, comes from the terms of the Green–Kubo formula that join two different branches at one wave vector, each weighted by a Lorentzian of their difference in frequency with the sum of their widths. It is negligible in simple crystals, but its share grows with temperature, and it can dominate in large or soft cells. Both need the modes' widths, and so the cubic part of the energy.

### Polymorph S4

The structure (18 atoms in the primitive cell) is at rest in the potential, and its harmonic constants come from a supercell of 1656 atoms.

#### How anharmonic it is

Six supercells were drawn at each temperature from the harmonic phonons' own distribution of displacements, with zero-point motion and without modes under 0.3 THz. The measure is the rms of the force that the harmonic constants miss, over the rms of the whole force. The test's supercell is smaller than the phonons', and has harmonic constants of its own. Perturbation theory is taken here to be rough where that passes 0.4.

| T (K) | All atoms | S | Cl | Pd |
| --- | --- | --- | --- | --- |
| 100 | 0.175 | 0.183 | 0.188 | 0.149 |
| 300 | 0.296 | 0.329 | 0.331 | 0.216 |
| 600 | 0.428 | 0.451 | 0.473 | 0.318 |

#### Third-order force constants

Each atom of the primitive cell was moved by ±0.03 Å along each axis, together with each atom within 6.29 Å of it, in a supercell of 108 atoms. That took 25,416 supercells. From the force F on a third atom, Φ = −[F(+,+) − F(+,−) − F(−,+) + F(−,−)]/(4h²), where h is the step. The constants were kept for the 14,070 ordered sets of three atoms, the first in the primitive cell, that all lie within that range of one another. They should not depend on the order of the three, and averaging over the orders changed them by 0.31%. They should also sum to zero over any one atom, since moving the whole crystal costs nothing. The cut-off breaks that rule slightly, and restoring it changed them by 0.59%.

#### Widths

A mode decays into two others, or merges with one, at a rate given by the golden rule, and its width is that rate over 2π. The sum runs over a mesh of 360 wave vectors, of which 181 are distinct, with tetrahedra for the conservation of energy. Natural isotopes add a width that doesn't depend on temperature. Widths here are full widths in THz, and a lifetime is τ = 1/(2π × width). These are the optical modes at Γ. The rule fails for a mode that is wider than its frequency, and overstates the isotopes' width in a flat branch. No separate long-range electric term is added to the phonons, so the splitting of longitudinal from transverse optical modes is missing at Γ and rough near it.

| Mode | THz | Width at 100 K | 300 K | 600 K | From isotopes | Lifetime at 300 K (ps) |
| --- | --- | --- | --- | --- | --- | --- |
| 4 | 0.46 | 0.0104 | 0.0322 | 0.0646 | 0.0000 | 4.94 |
| 5 | 0.79 | 0.0298 | 0.0924 | 0.1854 | 0.0001 | 1.72 |
| 6 | 0.91 | 0.0305 | 0.0957 | 0.1922 | 0.0001 | 1.66 |
| 7 | 1.35 | 0.0492 | 0.1535 | 0.3081 | 0.0004 | 1.03 |
| 8 | 1.61 | 0.0533 | 0.1661 | 0.3335 | 0.0007 | 0.954 |
| 9 | 1.62 | 0.0385 | 0.1205 | 0.2420 | 0.0012 | 1.31 |
| 10 | 1.84 | 0.0521 | 0.1620 | 0.3251 | 0.0009 | 0.977 |
| 11 | 1.95 | 0.0357 | 0.1136 | 0.2288 | 0.0005 | 1.39 |
| 12 | 2.12 | 0.0589 | 0.1812 | 0.3633 | 0.0005 | 0.876 |
| 13 | 2.33 | 0.0596 | 0.1853 | 0.3721 | 0.0009 | 0.855 |
| 14 | 2.35 | 0.0950 | 0.2890 | 0.5789 | 0.0013 | 0.548 |
| 15 | 2.60 | 0.0675 | 0.2076 | 0.4165 | 0.0029 | 0.756 |
| 16 | 2.64 | 0.0688 | 0.2158 | 0.4342 | 0.0021 | 0.730 |
| 17 | 2.86 | 0.0164 | 0.0498 | 0.0997 | 0.0015 | 3.10 |
| 18 | 3.10 | 0.0739 | 0.2199 | 0.4395 | 0.0010 | 0.721 |
| 19 | 3.24 | 0.0731 | 0.2203 | 0.4409 | 0.0088 | 0.695 |
| 20 | 3.83 | 0.0561 | 0.1655 | 0.3306 | 0.0152 | 0.881 |
| 21 | 3.96 | 0.0166 | 0.0498 | 0.0997 | 0.0047 | 2.92 |
| 22 | 3.96 | 0.0484 | 0.1451 | 0.2910 | 0.0031 | 1.07 |
| 23 | 4.02 | 0.0277 | 0.0818 | 0.1637 | 0.0056 | 1.82 |
| 24 | 4.10 | 0.0558 | 0.1655 | 0.3314 | 0.0030 | 0.945 |
| 25 | 4.16 | 0.0447 | 0.1305 | 0.2604 | 0.0211 | 1.05 |
| 26 | 4.38 | 0.0884 | 0.2581 | 0.5151 | 0.0131 | 0.587 |
| 27 | 4.77 | 0.0216 | 0.0755 | 0.1543 | 0.0110 | 1.84 |
| 28 | 4.89 | 0.0259 | 0.0826 | 0.1669 | 0.0081 | 1.75 |
| 29 | 5.00 | 0.0460 | 0.1398 | 0.2826 | 0.0233 | 0.976 |
| 30 | 5.17 | 0.0281 | 0.0940 | 0.1933 | 0.0014 | 1.67 |
| 31 | 5.65 | 0.0255 | 0.0795 | 0.1605 | 0.0110 | 1.76 |
| 32 | 5.65 | 0.0336 | 0.0990 | 0.1987 | 0.0010 | 1.59 |
| 33 | 7.59 | 0.0303 | 0.0796 | 0.1572 | 0.0303 | 1.45 |
| 34 | 7.72 | 0.0220 | 0.0591 | 0.1171 | 0.1012 | 0.993 |
| 35 | 7.92 | 0.0172 | 0.0524 | 0.1053 | 0.0402 | 1.72 |
| 36 | 8.24 | 0.0131 | 0.0423 | 0.0856 | 0.0053 | 3.34 |
| 37 | 8.60 | 0.0127 | 0.0347 | 0.0689 | 0.1556 | 0.836 |
| 38 | 8.61 | 0.0129 | 0.0389 | 0.0780 | 0.4996 | 0.296 |
| 39 | 9.17 | 0.0227 | 0.0584 | 0.1148 | 0.0733 | 1.21 |
| 40 | 9.32 | 0.0240 | 0.0795 | 0.1611 | the rule fails | none |
| 41 | 9.33 | 0.0199 | 0.0519 | 0.1022 | 0.2260 | 0.573 |
| 42 | 9.45 | 0.0320 | 0.0807 | 0.1584 | 0.4234 | 0.316 |
| 43 | 9.53 | 0.0126 | 0.0361 | 0.0718 | 0.2360 | 0.585 |
| 44 | 10.01 | 0.0197 | 0.0531 | 0.1048 | 0.0028 | 2.85 |
| 45 | 10.13 | 0.0163 | 0.0531 | 0.1086 | 0.0134 | 2.40 |
| 46 | 10.25 | 0.0173 | 0.0461 | 0.0908 | 0.0396 | 1.86 |
| 47 | 10.29 | 0.0309 | 0.1142 | 0.2391 | 0.0830 | 0.807 |
| 48 | 10.49 | 0.0132 | 0.0344 | 0.0677 | 0.0480 | 1.93 |
| 49 | 11.26 | 0.0174 | 0.0467 | 0.0927 | 0.2066 | 0.628 |
| 50 | 11.52 | 0.0238 | 0.0726 | 0.1473 | 0.1019 | 0.912 |
| 51 | 15.25 | 0.0907 | 0.1713 | 0.3191 | 0.0921 | 0.604 |
| 52 | 15.30 | 0.0228 | 0.0452 | 0.0850 | 0.0742 | 1.33 |
| 53 | 15.45 | 0.0858 | 0.1579 | 0.2927 | 0.1874 | 0.461 |
| 54 | 15.61 | 0.0044 | 0.0098 | 0.0189 | 0.1001 | 1.45 |

Over the whole mesh at 300 K, with the branches numbered by frequency and the means weighted by heat capacity:

| Branch | Mean THz | Heat capacity (kJ/(m³ K)) | Mean speed (km/s) | Mean width (THz) | Particle conductivity (mW/(m K)) |
| --- | --- | --- | --- | --- | --- |
| 1 | 0.55 | 30.6 | 1.016 | 0.0419 | 57.8 |
| 2 | 0.72 | 30.8 | 1.118 | 0.0494 | 70.4 |
| 3 | 0.88 | 30.7 | 0.942 | 0.0679 | 46.5 |
| 4 | 0.99 | 30.8 | 0.904 | 0.0769 | 29.8 |
| 5 | 1.14 | 30.8 | 0.969 | 0.0891 | 25.7 |
| 6 | 1.33 | 30.8 | 1.047 | 0.1008 | 24.1 |
| 7 | 1.51 | 30.7 | 0.557 | 0.1208 | 5.8 |
| 8 | 1.63 | 30.7 | 0.629 | 0.1340 | 6.3 |
| 9 | 1.76 | 30.7 | 0.527 | 0.1382 | 4.2 |
| 10 | 1.89 | 30.6 | 0.616 | 0.1490 | 5.8 |
| 11 | 2.02 | 30.6 | 0.862 | 0.1490 | 12.7 |
| 12 | 2.21 | 30.6 | 0.493 | 0.1805 | 2.7 |
| 13 | 2.36 | 30.5 | 0.535 | 0.1891 | 3.2 |
| 14 | 2.50 | 30.5 | 0.606 | 0.1803 | 8.5 |
| 15 | 2.65 | 30.4 | 0.734 | 0.1932 | 10.2 |
| 16 | 2.82 | 30.4 | 0.662 | 0.1876 | 4.8 |
| 17 | 2.97 | 30.3 | 0.750 | 0.1616 | 8.5 |
| 18 | 3.11 | 30.2 | 1.244 | 0.1462 | 43.0 |
| 19 | 3.27 | 30.2 | 0.700 | 0.1937 | 10.8 |
| 20 | 3.54 | 30.1 | 1.197 | 0.1320 | 43.6 |
| 21 | 3.71 | 30.0 | 0.542 | 0.1654 | 5.0 |
| 22 | 3.81 | 29.9 | 1.045 | 0.1192 | 38.8 |
| 23 | 3.88 | 29.9 | 0.719 | 0.1263 | 19.7 |
| 24 | 3.99 | 29.9 | 0.370 | 0.1649 | 1.7 |
| 25 | 4.15 | 29.8 | 0.386 | 0.1745 | 1.8 |
| 26 | 4.30 | 29.7 | 0.892 | 0.1959 | 26.4 |
| 27 | 4.51 | 29.6 | 0.672 | 0.1142 | 15.7 |
| 28 | 4.82 | 29.4 | 0.960 | 0.1182 | 20.7 |
| 29 | 5.00 | 29.3 | 0.317 | 0.1340 | 1.9 |
| 30 | 5.15 | 29.2 | 0.352 | 0.1362 | 3.7 |
| 31 | 5.36 | 29.0 | 0.603 | 0.1069 | 12.7 |
| 32 | 5.60 | 28.9 | 0.122 | 0.1065 | 0.3 |
| 33 | 7.64 | 27.3 | 0.197 | 0.1712 | 0.4 |
| 34 | 7.70 | 27.3 | 0.107 | 0.1959 | 0.1 |
| 35 | 8.18 | 26.8 | 0.655 | 0.2523 | 9.7 |
| 36 | 8.45 | 26.6 | 0.503 | 0.1652 | 6.1 |
| 37 | 8.62 | 26.4 | 0.087 | 0.4125 | 0.0 |
| 38 | 8.67 | 26.4 | 0.201 | 0.1946 | 0.6 |
| 39 | 9.16 | 25.9 | 0.172 | 0.1930 | 0.3 |
| 40 | 9.33 | 25.7 | 0.115 | the rule fails | 0.1 |
| 41 | 9.37 | 25.7 | 0.192 | 0.5210 | 1.6 |
| 42 | 9.46 | 25.6 | 0.082 | 0.5974 | 0.1 |
| 43 | 9.56 | 25.5 | 0.361 | 0.2024 | 2.3 |
| 44 | 10.05 | 25.0 | 0.772 | 0.1065 | 13.5 |
| 45 | 10.20 | 24.9 | 0.164 | 0.1818 | 0.5 |
| 46 | 10.28 | 24.8 | 0.149 | 0.1544 | 0.3 |
| 47 | 10.33 | 24.7 | 0.299 | 0.1448 | 1.6 |
| 48 | 10.49 | 24.5 | 0.371 | 0.1178 | 2.1 |
| 49 | 11.28 | 23.7 | 0.199 | 0.1738 | 0.4 |
| 50 | 11.50 | 23.5 | 0.152 | 0.1964 | 0.2 |
| 51 | 15.28 | 19.2 | 0.124 | 0.3705 | 0.1 |
| 52 | 15.37 | 19.1 | 0.183 | 0.2555 | 0.2 |
| 53 | 15.46 | 19.0 | 0.161 | 0.2474 | 0.1 |
| 54 | 15.56 | 18.9 | 0.168 | 0.1955 | 0.2 |

The heat capacity comes to 1.50 MJ/(m³ K), and the last column to 0.614 W/(m K). The mean mode moves at 0.55 km/s and has a width of 0.17 THz, against a mean spacing between branches of 15.64/54 = 0.29 THz. Weighted by the particle conductivity, the median speed is 1.51 km/s, the median lifetime 2.5 ps and the median mean free path 4.0 nm.

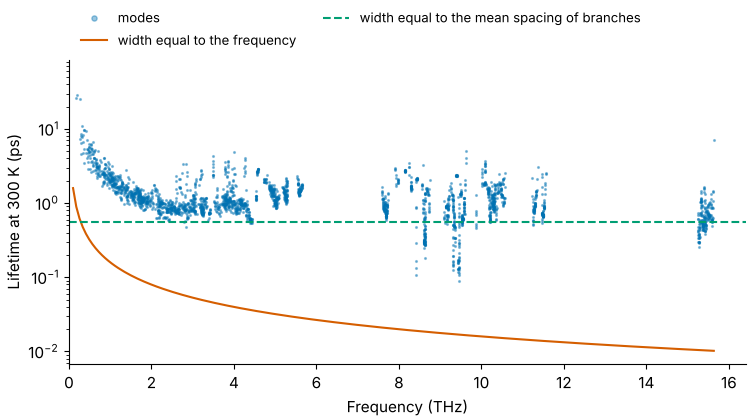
The lifetimes at 300 K of 2,500 modes of S4, picked at random from the mesh's distinct wave vectors. Modes below the dashed line overlap their neighbours, as do some above it where branches crowd. Below the solid line a mode would hardly oscillate, and none of those drawn lies there. The short lifetimes in flat branches from 9.3 THz up are probably artefacts of the rule for isotopes, which fails there.

#### The conductivity

Conductivities are in W/(m K). x, y and z are the Cartesian axes in which the conventional cell's unit vectors are a = (1.000, −0.001, −0.001), b = (−0.233, 0.972, 0.001), c = (−0.064, −0.340, 0.938).

| T (K) | xx | yy | zz | yz | xz | xy | Mean as particles | Mean between branches | Mean in total | Width ÷ frequency, capped at 100%, mean by heat capacity |
| --- | --- | --- | --- | --- | --- | --- | --- | --- | --- | --- |
| 50 | 5.143 | 0.940 | 1.416 | 0.037 | −0.050 | −0.055 | 2.429 | 0.070 | 2.500 | 1.0% |
| 100 | 3.635 | 0.477 | 0.841 | 0.027 | −0.042 | −0.029 | 1.516 | 0.136 | 1.651 | 1.7% |
| 150 | 2.837 | 0.342 | 0.655 | 0.021 | −0.035 | −0.020 | 1.109 | 0.169 | 1.278 | 2.2% |
| 200 | 2.342 | 0.278 | 0.564 | 0.017 | −0.030 | −0.014 | 0.874 | 0.187 | 1.061 | 2.7% |
| 300 | 1.767 | 0.217 | 0.479 | 0.013 | −0.025 | −0.009 | 0.614 | 0.208 | 0.821 | 3.8% |
| 400 | 1.446 | 0.190 | 0.441 | 0.010 | −0.022 | −0.007 | 0.473 | 0.219 | 0.692 | 4.9% |
| 500 | 1.242 | 0.175 | 0.420 | 0.008 | −0.020 | −0.005 | 0.385 | 0.227 | 0.612 | 6.0% |
| 600 | 1.101 | 0.166 | 0.409 | 0.006 | −0.019 | −0.004 | 0.325 | 0.234 | 0.559 | 7.2% |
| 750 | 0.958 | 0.159 | 0.401 | 0.004 | −0.017 | −0.002 | 0.263 | 0.243 | 0.506 | 8.9% |
| 900 | 0.862 | 0.156 | 0.399 | 0.003 | −0.016 | −0.001 | 0.221 | 0.251 | 0.472 | 10.7% |

At 300 K the principal values are 0.217, 0.479 and 1.77, and the terms between branches give 25% of the mean. From 300 to 600 K the mean goes as T to the power −0.56, where particles with a classical heat capacity would give −1. The value at 50 K hangs on few modes, and is the least sure.

With the heat capacity C, the mean conductivity gives the diffusivity κ/C, which sets how fast a change of temperature spreads, and the effusivity √(κC), which sets how much heat a surface takes up.

| T (K) | κ (W/(m K)) | C (MJ/(m³ K)) | Diffusivity (mm²/s) | Effusivity (W √s/(m² K)) |
| --- | --- | --- | --- | --- |
| 100 | 1.65 | 0.952 | 1.73 | 1250 |
| 300 | 0.821 | 1.50 | 0.547 | 1110 |
| 600 | 0.559 | 1.62 | 0.345 | 950 |

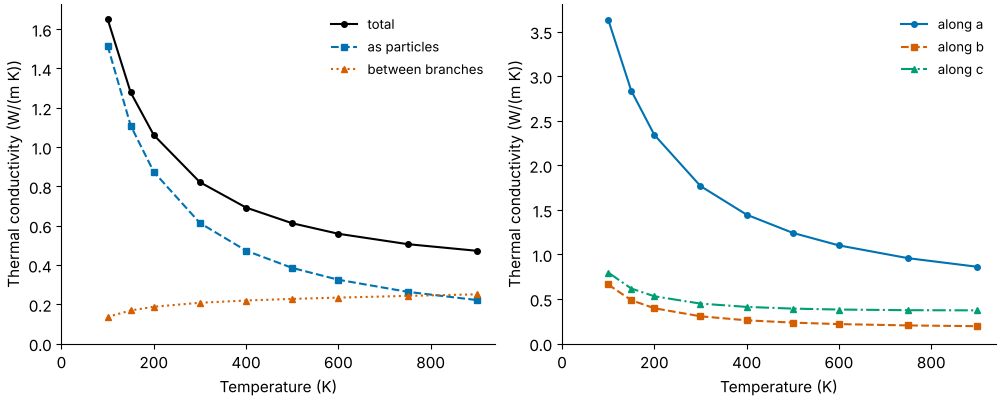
The lattice's thermal conductivity of S4, from the first run (on a mesh, with Lorentzian lines), as the mean over directions with its two parts (left), and in total along the conventional cell's axes (right).

#### Which phonons carry it

| Frequency (THz) | Particle conductivity at 300 K (mW/(m K)) |
| --- | --- |
| 0.00 to 0.78 | 154.6 |
| 0.78 to 1.56 | 105.8 |
| 1.56 to 2.35 | 33.0 |
| 2.35 to 3.13 | 48.6 |
| 3.13 to 3.91 | 145.1 |
| 3.91 to 4.69 | 55.7 |
| 4.69 to 5.47 | 24.4 |
| 5.47 to 6.25 | 5.7 |
| 6.25 to 7.04 | 0.0 |
| 7.04 to 7.82 | 0.5 |
| 7.82 to 8.60 | 15.9 |
| 8.60 to 9.38 | 1.0 |
| 9.38 to 10.16 | 17.4 |
| 10.16 to 10.95 | 4.6 |
| 10.95 to 11.73 | 0.7 |
| 11.73 to 12.51 | 0.0 |
| 12.51 to 13.29 | 0.0 |
| 13.29 to 14.07 | 0.0 |
| 14.07 to 14.85 | 0.0 |
| 14.85 to 15.64 | 0.6 |

| Mean free path up to (nm) | Share of the particle conductivity |
| --- | --- |
| 0.24 | 0.6% |
| 0.48 | 2.6% |
| 0.96 | 9.0% |
| 1.9 | 22.1% |
| 3.9 | 49.1% |
| 7.7 | 77.6% |
| 15 | 95.9% |
| 31 | 98.5% |

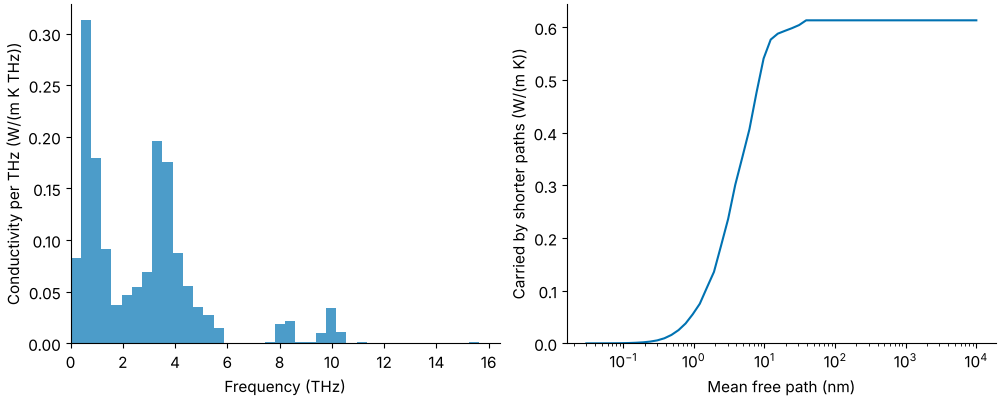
Which phonons of S4 carry the particle part of the conductivity at 300 K, by frequency (left) and accumulated over mean free path (right). Half of it comes from under 2.7 THz, and half from paths shorter than 4.0 nm.

Walls a distance L apart add a rate of about v/L to each mode. This is the mean conductivity with them, taking the terms between branches as unchanged, beside that of an isotopically pure crystal.

| T (K) | Large crystal | L = 10 nm | L = 30 nm | L = 100 nm | L = 1,000 nm | No isotopes |
| --- | --- | --- | --- | --- | --- | --- |
| 100 | 1.65 | 0.836 | 1.18 | 1.45 | 1.63 | 1.84 |
| 300 | 0.821 | 0.635 | 0.735 | 0.790 | 0.818 | 0.895 |
| 600 | 0.559 | 0.496 | 0.533 | 0.550 | 0.558 | 0.588 |

#### Convergence

At 300 K, as means over directions in W/(m K):

| Run | Wave vectors | Range of the constants (Å) | As particles | Between branches | Total |
| --- | --- | --- | --- | --- | --- |
| Main | 360 | 6.29 | 0.614 | 0.208 | 0.821 |
| Coarser mesh | 168 | 6.29 | 0.590 | 0.205 | 0.795 |
| Coarser mesh and shorter range | 168 | 5.16 | 0.562 | 0.208 | 0.770 |

The runs' differences give an error bar on the mean at 300 K. Where the finer mesh gives more, what a mesh misses is taken to go as its spacing.

| Source | Arithmetic | Change (W/(m K)) |
| --- | --- | --- |
| Mesh, carried on to an endless one | (0.821 − 0.795)/(∛(360/168) − 1) | 0.090 |
| Range of the constants | 0.770 − 0.795 | −0.025 |

The root of the sum of their squares is 0.093 W/(m K).

A finite mesh misses the longest sound waves, and relaxation times treat collisions that keep the crystal momentum as if they resisted the flow. Both tend to make the value too low, and leaving out four-phonon scattering and defects makes it too high.

### The polymorph's values

At 300 K the mean is 0.82 ± 0.09 W/(m K). That bar is the mean's alone, and covers the mesh and the range of the third-order constants, but those constants weren't tested against DFT for S4. It doesn't cover the harmonic supercell's size, four-phonon scattering, the shift of frequencies with temperature or defects, which may matter more.

At 300 K S4 conducts 1.77, 0.306 and 0.449 W/(m K) along its conventional axes a, b and c. Half of its particle part comes from mean free paths under 4.0 nm, and grains of 30 nm would bring the mean down to 0.735 W/(m K).

The formula for the coherence counts beating within one layer, chain or molecular unit as flow, even where no force joins that unit to the next. So it can overstate the conductivity across weak bonds, and with it the mean, which the bar doesn't cover. In S4 43% of the rms force at 600 K isn't harmonic, so its values at that temperature and above are rough. No separate long-range electric term is added to the phonons, so the splitting of longitudinal from transverse optical modes is missing at Γ and rough near it. The values are for a perfect crystal, and assume that the phase survives at each temperature.



Further known sources of error: the mesh of k-points or wave vectors.

## Inelastic neutron scattering of polymorph S4

The phonons here are calculated in the learned interatomic potential that was used for the structure search.

A neutron that creates a phonon loses that phonon's energy, so the scattering at each momentum transfer Q maps the spectrum. For one mode of angular frequency ω and eigenvector e, the strength is |Σ b·exp(−Q·U·Q/2)·(Q·e)/√m|²·(n + 1)·ħ/(2ω). Σ runs over the primitive cell's N atoms, b is the natural element's coherent scattering length in pymatgen's table, U the atom's mean square displacement, m its mass and n the mode's occupation. The dynamical matrix is taken at Q with the atoms' positions in its phases, so e already holds the phase factor through which the atoms interfere. S(Q, E) is the sum of the strengths in an energy bin, averaged over the directions of Q, and divided by N and by the bin's width. Modes under 0.1 THz are left out.

### Polymorph S4

The phonons are the learned potential's, from a supercell of 1656 atoms. In each of 40 shells of Q, 0.25 1/Å thick, 100 vectors were drawn at random. The table gives S(Q, E) in thousandths of fm² per meV and atom, averaged over ranges of Q in 1/Å. Empty rows are skipped. Below the optical modes the scattering comes from few of the vectors, and is the least sure. Warming fills the low modes, but its thermal factor also weakens every one-phonon line, so the warm spectrum can lie under the cold one at high energies.

| Energy (meV) | 20 K, Q 0 to 2 | 20 K, Q 2 to 4 | 20 K, Q 4 to 6 | 20 K, Q 6 to 8 | 20 K, Q 8 to 10 | 300 K, Q 2 to 10 |
| --- | --- | --- | --- | --- | --- | --- |
| 0.0 to 1.7 | 16.1 | 200.5 | 527.1 | 627.1 | 1029.6 | 1309.4 |
| 1.7 to 3.4 | 24.4 | 265.7 | 679.8 | 1020.3 | 1600.2 | 1405.0 |
| 3.4 to 5.0 | 23.0 | 228.4 | 502.0 | 837.8 | 1263.9 | 806.0 |
| 5.0 to 6.7 | 19.6 | 153.6 | 394.7 | 679.6 | 929.0 | 440.2 |
| 6.7 to 8.4 | 20.2 | 153.3 | 376.2 | 644.6 | 855.5 | 355.5 |
| 8.4 to 10.1 | 15.8 | 115.5 | 272.6 | 454.3 | 594.6 | 217.0 |
| 10.1 to 11.8 | 13.6 | 99.1 | 248.6 | 412.8 | 572.0 | 187.7 |
| 11.8 to 13.5 | 12.0 | 85.3 | 213.0 | 371.4 | 519.5 | 143.8 |
| 13.5 to 15.1 | 5.7 | 44.6 | 103.9 | 180.3 | 258.8 | 63.2 |
| 15.1 to 16.8 | 15.3 | 105.5 | 252.5 | 431.3 | 601.1 | 142.4 |
| 16.8 to 18.5 | 10.5 | 67.3 | 145.9 | 255.6 | 361.2 | 89.0 |
| 18.5 to 20.2 | 2.0 | 15.2 | 43.4 | 59.2 | 75.4 | 15.7 |
| 20.2 to 21.9 | 7.7 | 55.8 | 130.1 | 239.9 | 308.8 | 68.8 |
| 21.9 to 23.5 | 2.8 | 23.1 | 54.5 | 91.3 | 145.5 | 26.3 |
| 30.3 to 31.9 | 4.3 | 26.1 | 59.7 | 97.8 | 128.1 | 20.1 |
| 31.9 to 33.6 | 0.6 | 8.7 | 18.6 | 38.9 | 46.3 | 6.6 |
| 33.6 to 35.3 | 2.0 | 18.2 | 44.3 | 79.9 | 106.0 | 14.7 |
| 35.3 to 37.0 | 3.6 | 30.0 | 78.4 | 135.6 | 195.1 | 38.9 |
| 37.0 to 38.7 | 5.8 | 27.8 | 64.8 | 121.0 | 168.8 | 28.3 |
| 38.7 to 40.4 | 5.7 | 32.2 | 81.2 | 142.9 | 191.9 | 29.7 |
| 40.4 to 42.0 | 1.2 | 6.3 | 19.6 | 32.4 | 44.0 | 5.7 |
| 42.0 to 43.7 | 5.3 | 22.1 | 68.9 | 115.4 | 154.6 | 22.2 |
| 43.7 to 45.4 | 0.0 | 0.3 | 1.0 | 2.1 | 1.5 | 0.3 |
| 45.4 to 47.1 | 1.2 | 4.7 | 15.9 | 26.6 | 32.8 | 6.4 |
| 47.1 to 48.8 | 0.8 | 4.1 | 13.1 | 24.1 | 29.0 | 5.8 |
| 62.2 to 63.9 | 2.0 | 9.9 | 25.9 | 39.1 | 59.6 | 6.9 |
| 63.9 to 65.6 | 1.1 | 5.4 | 16.1 | 22.4 | 35.7 | 4.0 |

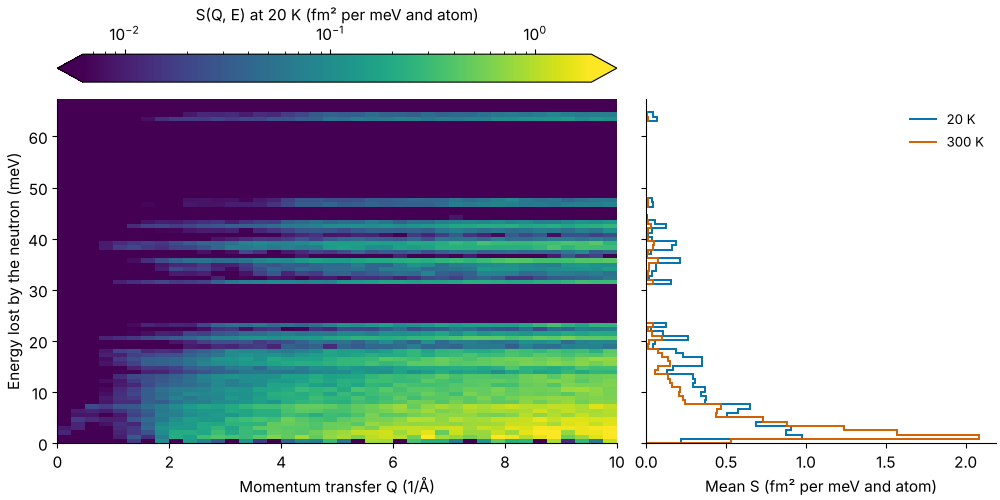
The coherent one-phonon scattering by a powder of S4 at 20 K (left, on a logarithmic scale), and its mean over Q from 2 to 10 1/Å at two temperatures (right). The speckle comes from sampling 100 vectors in each shell of Q.

These are the peaks of the mean spectrum at 20 K. A peak is a bin, 0.84 meV wide, that stands over three combined standard errors above the dip between it and any higher one. The search starts after the first bin that lies wholly above 0.1 THz, and at most the ten highest are listed. The spectrum is highest at 1.3 meV, with S = 0.9744 ±0.0842, but that bin doesn't pass this test, so the table omits it.

| Energy (meV) | THz | S (fm² per meV and atom) | Standard error of S over ten batches of directions |
| --- | --- | --- | --- |
| 7.1 | 1.73 | 0.6474 | ±0.0127 |
| 15.6 | 3.76 | 0.3484 | ±0.0082 |
| 20.6 | 4.98 | 0.2629 | ±0.0066 |
| 23.1 | 5.59 | 0.1269 | ±0.0037 |
| 31.5 | 7.62 | 0.1558 | ±0.0029 |
| 35.7 | 8.64 | 0.2140 | ±0.0032 |
| 39.1 | 9.45 | 0.1863 | ±0.0043 |
| 42.5 | 10.27 | 0.1238 | ±0.0030 |
| 46.7 | 11.28 | 0.0400 | ±0.0013 |
| 63.5 | 15.35 | 0.0667 | ±0.0017 |

### Limits

As a test, six supercells were drawn from the harmonic phonons' own distribution of displacements, with zero-point motion. This is the rms force that the harmonic constants miss in them, as a share of the whole, at the first of 100, 300 and 600 K where it passes 40%. The test's supercell is smaller than the phonons', and has harmonic constants of its own. A large share need not shift an element's mean frequency much.

| T (K) | All atoms of S4 | S | Cl | Pd |
| --- | --- | --- | --- | --- |
| 600 | 43% | 45% | 47% | 32% |

The bars cover the sampling alone. Incoherent scattering, absorption, scattering by several phonons and the modes' widths are left out, as is which Q and E an instrument can reach. In S4 43% of the rms force at 600 K isn't harmonic, so its values at that temperature and above are rough. No separate long-range electric term is added to the phonons, so the splitting of longitudinal from transverse optical modes is missing at Γ and rough near it.

## Local structure and the atoms' vibrations of polymorph S4

The phonons here are calculated in the learned interatomic potential that was used for the structure search.

Total scattering and X-ray absorption fine structure see distances between atoms, blurred by vibration. Neighbours tend to move together, so the blur is less than their separate motions would give. For two atoms joined by the unit vector d, the mean square relative displacement is σ² = d·U₁·d + d·U₂·d − 2⟨(d·u₁)(d·u₂)⟩, where U is an atom's own mean square displacement and the last term is summed over all the phonons with their phases.

### Polymorph S4

The phonons are the learned potential's, from a supercell of 1656 atoms and a mesh of 12×12×8 wave vectors. Distances are those of its static structure, with no thermal expansion.

#### Near contacts

Each row is a set of contacts that symmetry makes equal, in the first shell of its two elements. Two elements are listed if their shortest distance is within 1.25 times the larger of their nearest-neighbour distances. A shell ends at the widest gap in their distances that begins within 1.35 times the shortest. σ² is in Å². The last column is the share of the two atoms' separate motion at 300 K that their moving together removes.

| Pair | Length (Å) | In the primitive cell | σ² at 20 K | σ² at 100 K | σ² at 200 K | σ² at 300 K | σ² at 450 K | σ² at 600 K | Correlation |
| --- | --- | --- | --- | --- | --- | --- | --- | --- | --- |
| S–Cl | 2.006 | 2 | 0.0020 | 0.0020 | 0.0021 | 0.0024 | 0.0029 | 0.0036 | 98% |
| S–Cl | 2.009 | 2 | 0.0020 | 0.0020 | 0.0021 | 0.0024 | 0.0030 | 0.0037 | 97% |
| Pd–S | 2.208 | 2 | 0.0020 | 0.0020 | 0.0024 | 0.0030 | 0.0041 | 0.0052 | 93% |
| Pd–Cl | 2.266 | 2 | 0.0018 | 0.0018 | 0.0021 | 0.0026 | 0.0035 | 0.0045 | 95% |
| Pd–Cl | 2.300 | 2 | 0.0020 | 0.0020 | 0.0025 | 0.0032 | 0.0043 | 0.0056 | 96% |
| Pd–Cl | 2.302 | 2 | 0.0020 | 0.0021 | 0.0025 | 0.0032 | 0.0044 | 0.0056 | 96% |
| Pd–Cl | 2.305 | 2 | 0.0020 | 0.0021 | 0.0026 | 0.0033 | 0.0045 | 0.0058 | 96% |
| Pd–Cl | 2.309 | 2 | 0.0020 | 0.0021 | 0.0026 | 0.0033 | 0.0046 | 0.0059 | 96% |
| Pd–Cl | 2.329 | 2 | 0.0020 | 0.0021 | 0.0025 | 0.0032 | 0.0045 | 0.0057 | 94% |
| Pd–Cl | 2.341 | 2 | 0.0021 | 0.0022 | 0.0028 | 0.0036 | 0.0049 | 0.0064 | 92% |

Where a shell is narrow, a measurement sees its thermal σ² and the static variance of its lengths added together. By kind, and split at any gap of over 0.2 Å, these are:

| Pair | Contacts in the primitive cell | Mean length (Å) | Static variance (Å²) | Thermal σ² at 20 K (Å²) | At 300 K | Range of lengths (Å) | Range of σ² at 300 K |
| --- | --- | --- | --- | --- | --- | --- | --- |
| S–Cl | 4 | 2.007 | 0.0000 | 0.0020 | 0.0024 | 2.006 to 2.009 | 0.0024 to 0.0024 |
| Pd–S | 2 | 2.208 | 0.0000 | 0.0020 | 0.0030 | 2.208 to 2.208 | 0.0030 to 0.0030 |
| Pd–Cl | 14 | 2.307 | 0.0005 | 0.0020 | 0.0032 | 2.266 to 2.341 | 0.0026 to 0.0036 |

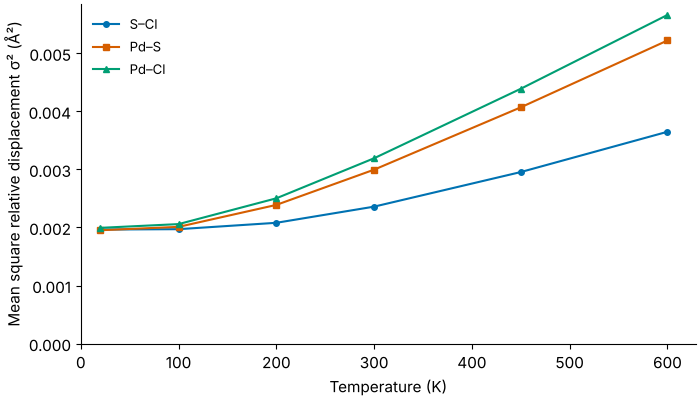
The mean σ² of each kind of near contact in S4. A stiff bond has a small value that rises slowly.

#### Pair distribution

Every pair within 13.5 Å adds a Gaussian of variance σ² at its distance. With ρᵢⱼ(r) the pairs of two elements per Å and per atom, each counted from both of its atoms, ρ the atoms per Å³ and w an element's weight, G(r) = Σ wᵢ·wⱼ·ρᵢⱼ(r)/(⟨w⟩²·r) − 4πr·ρ. Here ρ = 1/24.841. For X-rays w is taken as the atomic number, and for neutrons it is the natural element's scattering length in pymatgen's table. At 300 K, in 1/Å²:

| r (Å) | X-rays | neutrons |
| --- | --- | --- |
| 1.20 | −0.61 | −0.61 |
| 1.30 | −0.66 | −0.66 |
| 1.40 | −0.71 | −0.71 |
| 1.50 | −0.76 | −0.76 |
| 1.60 | −0.81 | −0.81 |
| 1.70 | −0.86 | −0.86 |
| 1.80 | −0.91 | −0.91 |
| 1.90 | −0.88 | −0.89 |
| 2.00 | −0.11 | −0.25 |
| 2.10 | −0.76 | −0.90 |
| 2.20 | 1.26 | −0.07 |
| 2.30 | 5.40 | 2.77 |
| 2.40 | 0.71 | −0.04 |
| 2.50 | −1.22 | −1.24 |
| 2.60 | −1.31 | −1.31 |
| 2.70 | −1.35 | −1.32 |
| 2.80 | −1.36 | −1.29 |
| 2.90 | −1.30 | −1.10 |
| 3.00 | −1.00 | −0.48 |
| 3.10 | −0.30 | 0.49 |
| 3.20 | 0.85 | 1.12 |
| 3.30 | 1.61 | 1.46 |
| 3.40 | 1.30 | 1.41 |
| 3.50 | 0.18 | 0.90 |
| 3.60 | −0.24 | 0.63 |
| 3.70 | −0.04 | 0.64 |
| 3.80 | 0.28 | 0.67 |
| 3.90 | 0.44 | 0.61 |
| 4.00 | 0.33 | 0.42 |
| 4.10 | 0.00 | 0.10 |
| 4.20 | −0.36 | −0.28 |
| 4.30 | −0.57 | −0.59 |
| 4.40 | −0.54 | −0.74 |
| 4.50 | −0.16 | −0.28 |
| 4.60 | 0.24 | 0.49 |
| 4.70 | 0.04 | −0.07 |
| 4.80 | −0.04 | −0.37 |
| 4.90 | 0.13 | −0.23 |
| 5.00 | 0.58 | 0.04 |
| 5.10 | 1.11 | 0.31 |
| 5.20 | 1.02 | 0.24 |
| 5.30 | 0.32 | −0.13 |
| 5.40 | −0.22 | −0.34 |
| 5.50 | −0.44 | −0.33 |
| 5.60 | −0.57 | −0.32 |
| 5.70 | −0.71 | −0.37 |
| 5.80 | −0.83 | −0.41 |
| 5.90 | −0.92 | −0.44 |
| 6.00 | −0.96 | −0.47 |
| 6.10 | −0.89 | −0.47 |
| 6.20 | −0.62 | −0.33 |
| 6.30 | −0.08 | −0.03 |
| 6.40 | 0.60 | 0.34 |
| 6.50 | 1.02 | 0.58 |
| 6.60 | 0.93 | 0.60 |
| 6.70 | 0.57 | 0.51 |
| 6.80 | 0.30 | 0.43 |
| 6.90 | 0.20 | 0.39 |
| 7.00 | 0.20 | 0.33 |
| 7.10 | 0.21 | 0.27 |
| 7.20 | 0.20 | 0.20 |
| 7.30 | 0.18 | 0.10 |
| 7.40 | 0.16 | −0.04 |
| 7.50 | 0.14 | −0.11 |
| 7.60 | 0.05 | −0.09 |
| 7.70 | −0.10 | −0.02 |
| 7.80 | −0.23 | 0.07 |
| 7.90 | −0.26 | 0.16 |
| 8.00 | −0.17 | 0.25 |

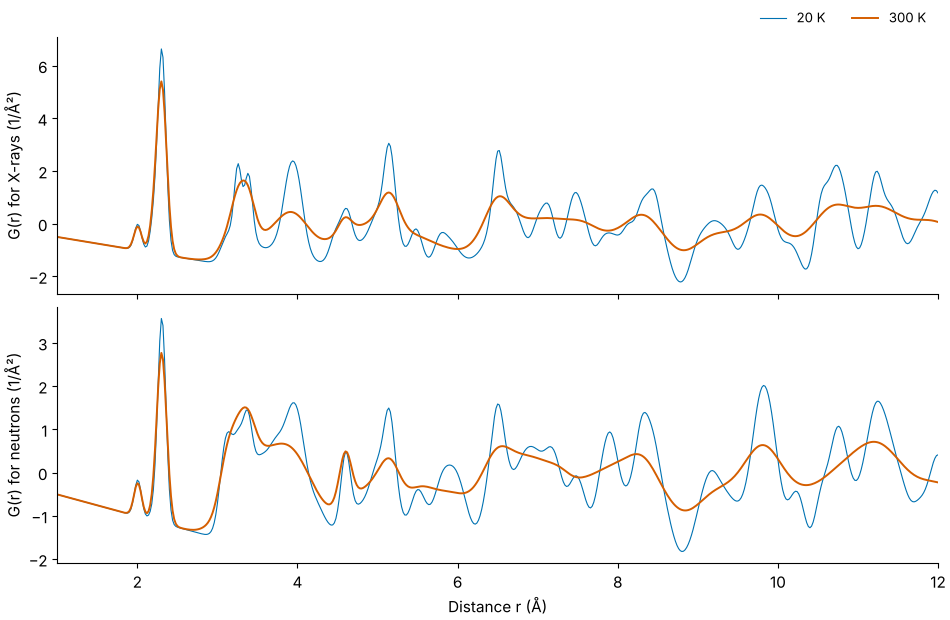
The reduced pair distribution function of S4 at 20 and 300 K, weighted for X-rays and for neutrons. The peaks' widths come from harmonic vibration alone, with no instrument's blur.

#### Kinetic energies and isotopes

An atom's kinetic energy K is half of its share of every mode's energy, and its mean force constant is its mass times its mean square angular frequency. K exceeds the classical 3kT/2 by an amount that, when hot, goes as the force constant over the mass, so among one element's sites the stiffest draws the heavy isotopes most. Modes too soft to count elsewhere are given their classical energy here. For a nominal isotope one unit heavier than the element's mean mass m, whether or not it has one, ln β = (K/kT − 3/2)/(m + 1), to first order in the mass. For the first site below at 300 K that is (48.580/25.852 − 1.5)/(32.06 + 1) = 11.47×10⁻³. Between two phases at equilibrium the difference of their 1000 ln β is the vibrational part of the fractionation, per thousand. In the heaviest elements the nucleus's size matters more.

| Element | Atoms | Nearest neighbour (Å) | K at 20 K (meV) | K at 300 K | K at 600 K | Force constant (N/m) | 1000 ln β at 300 K | At 600 K |
| --- | --- | --- | --- | --- | --- | --- | --- | --- |
| S | 2 | 2.006 | 31.274 | 48.580 | 82.743 | 269 | 11.47 | 3.03 |
| Cl | 2 | 2.009 | 17.162 | 42.667 | 79.597 | 117 | 4.13 | 1.08 |
| Cl | 2 | 2.006 | 16.242 | 42.527 | 79.528 | 113 | 3.98 | 1.05 |
| Cl | 2 | 2.329 | 19.496 | 42.744 | 79.587 | 115 | 4.21 | 1.08 |
| Cl | 2 | 2.300 | 19.701 | 42.897 | 79.669 | 120 | 4.37 | 1.12 |
| Cl | 2 | 2.266 | 16.160 | 41.788 | 79.102 | 88 | 3.19 | 0.82 |
| Cl | 2 | 2.302 | 19.286 | 42.772 | 79.603 | 116 | 4.24 | 1.09 |
| Pd | 1 | 2.305 | 14.746 | 41.519 | 78.962 | 239 | 0.99 | 0.25 |
| Pd | 2 | 2.208 | 15.392 | 41.764 | 79.092 | 262 | 1.08 | 0.28 |
| Pd | 1 | 2.300 | 14.871 | 41.601 | 79.006 | 247 | 1.02 | 0.26 |

### Limits

As a test, six supercells were drawn from the harmonic phonons' own distribution of displacements, with zero-point motion. This is the rms force that the harmonic constants miss in them, as a share of the whole, at the first of 100, 300 and 600 K where it passes 40%. The test's supercell is smaller than the phonons', and has harmonic constants of its own. A large share need not shift an element's mean frequency much.

| T (K) | All atoms of S4 | S | Cl | Pd |
| --- | --- | --- | --- | --- |
| 600 | 43% | 45% | 47% | 32% |

The motion is harmonic, so the peaks are symmetric. These values have no error bar of their own. In S4 43% of the rms force at 600 K isn't harmonic, so its values at that temperature and above are rough. No separate long-range electric term is added to the phonons, so the splitting of longitudinal from transverse optical modes is missing at Γ and rough near it.

## Optical properties of Pd2SCl6 in polymorph S4

It is one ordered structure, in space group P-1.

#### Set-up

The cell has 18 atoms, and these vectors in Å, which fix the axes x, y and z and all fractional coordinates: a₁ = (6.5115, 0.0589, -0.0142); a₂ = (-1.5992, 6.8945, -0.0175); a₃ = (-0.7302, -3.6166, 9.9145). The ground state is that of r²SCAN+rVV10 in VASP, at 600 eV on a 4×4×3 mesh, with 168 valence electrons.

(This output is printed above, under “Charges and bonding of Pd2SCl6 in polymorph S4”.)

Its density was then held while many empty bands were found on other meshes. ε₂ is the sum of the squared dipoles of all the vertical transitions at each energy, integrated by tetrahedra, and ε₁ follows from it by the Kramers–Kronig relation. This treats electrons and holes as independent, so it has no excitons, no local fields and no transitions that need a phonon. These are the optical run's main settings.

```
ENCUT = 600
NBANDS = 220
ISMEAR = -5
SIGMA = 0.03
METAGGA = R2SCAN
LUSE_VDW = True
BPARAM = 11.95
CPARAM = 0.0093
ICHARG = 11
LOPTICS = True
OMEGAMAX = 120
NEDOS = 12001
CSHIFT = 1e-06
```

#### Convergence

On the 4×4×2 mesh VASP's real part begins with the static tensor:

```
  frequency dependent      REAL DIELECTRIC FUNCTION (independent particle, no local field effects) density-density
     E(ev)        X           Y           Z          XY          YZ          ZX
    0.000000    5.313206    4.256561    6.231584    0.086586    0.101137    0.141674
```

On the 5×5×3 mesh VASP's real part begins with the static tensor:

```
  frequency dependent      REAL DIELECTRIC FUNCTION (independent particle, no local field effects) density-density
     E(ev)        X           Y           Z          XY          YZ          ZX
    0.000000    5.327141    4.257517    6.228515    0.087625    0.104044    0.142565
```

| Mesh | Distinct points | Bands | Complete to (eV) | Least direct gap (eV) | ε₁(0) along x | Along y | Along z | Mean |
| --- | --- | --- | --- | --- | --- | --- | --- | --- |
| 4×4×2 | 20 | 224 | 24.92 | 1.342 | 5.313 | 4.257 | 6.232 | 5.267 |
| 5×5×3 | 38 | 224 | 24.82 | 1.310 | 5.327 | 4.258 | 6.229 | 5.271 |

A run is complete up to its top band's lowest level, measured from the valence top. VASP rounds the number of bands up to suit its processors, so two meshes can have unlike numbers. The finer mesh is the one used from here on. As a check, the static limit was also summed directly from the dipoles at the mesh's points, as ε = 1 + (8π e²/V) Σ w r²/ΔE, where r² is the squared dipole as a mean over x, y and z, with e² = 14.400 eV Å, V = 445.47 Å³ and w each point's weight with its spins. That gives 5.272, against 5.271 from VASP. Up to 22 eV, where both runs are complete, this sum is 5.224 on the coarser mesh and 5.222 on the finer. The table shows how this sum and the oscillator strengths build up with the transitions' energy.

| Up to (eV) | ε₁(0) so far | Electrons' worth of strength |
| --- | --- | --- |
| 2 | 1.095 | 0.10 |
| 3 | 1.622 | 1.19 |
| 4 | 2.558 | 4.94 |
| 5 | 3.097 | 8.37 |
| 6 | 3.369 | 11.03 |
| 7 | 3.592 | 14.01 |
| 8 | 3.739 | 16.67 |
| 9 | 3.889 | 20.17 |
| 10 | 4.140 | 27.54 |
| 12 | 4.505 | 41.81 |
| 14 | 4.800 | 57.86 |
| 16 | 5.001 | 72.35 |
| 18 | 5.116 | 83.01 |
| 20 | 5.182 | 90.60 |
| 22 | 5.222 | 96.24 |
| 24 | 5.245 | 100.23 |
| 26 | 5.259 | 102.97 |
| 28 | 5.264 | 104.25 |
| 30 | 5.266 | 104.71 |
| all | 5.272 | 109.82 |

A complete set of bands would give about the cell's 168 electrons, so 58 are missing, all in transitions above 24.82 eV. One electron's strength at the energy ΔE adds (4π e² ħ²/mV)/ΔE² = 3.10 eV²/ΔE² to the static permittivity. So the permittivity here is too low, by at most 58 × 3.10/24.82² = 0.29, and by less as far as those transitions lie higher.

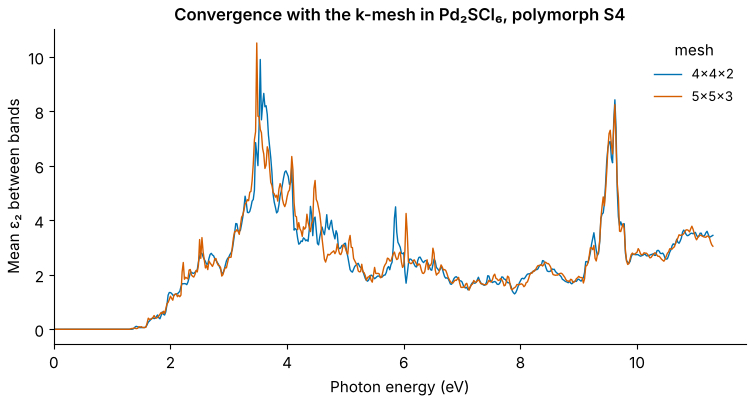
The mean ε₂ of transitions between bands on each k-mesh, as calculated, with no shift and no further smoothing.

#### The gap

The band edges were sought on the finer mesh and in a further run at the held density, at Γ and at the band edges' own points. These are VASP's levels in eV round the gap, where the edges and the least direct gap lie.

```
 k-point     2 :       0.0000    0.0000    0.5000
  band No.  band energies     occupation
     83       1.5675      2.00000
     84       1.8212      2.00000
     85       3.3968      0.00000
     86       3.6306      0.00000
 k-point     3 :       0.5000    0.0000    0.0000
  band No.  band energies     occupation
     83       1.4198      2.00000
     84       1.6646      2.00000
     85       3.0593      0.00000
     86       3.1198      0.00000
 k-point     1 :      -0.4000    0.4000    0.3333
  band No.  band energies     occupation
     83       1.4100      2.00000
     84       1.7636      2.00000
     85       3.0739      0.00000
     86       3.2187      0.00000
```

So r²SCAN+rVV10 has the valence top at (0, 0, 0.5) and the conduction bottom at (0.5, 0, 0), and its gap is 3.0593 − 1.8212 = 1.238 eV. The least direct gap is 1.310 eV, at (-0.4, 0.4, 0.333).

A semilocal functional tends to make gaps too narrow, so the levels were calculated again in the hybrid HSE06. A gap needs fewer k-points than a spectrum does. It was run at 500 eV on a 3×3×2 mesh, with the band edges' own points added at no weight where the mesh lacks them. r²SCAN was run first with the same settings and no rVV10, to give the starting orbitals and a gap to compare with.

```
 k-point     6 :       0.0000    0.0000    0.5000
  band No.  band energies     occupation
     83       1.5764      2.00000
     84       1.8306      2.00000
     85       3.4067      0.00000
     86       3.6454      0.00000
 k-point    11 :       0.5000    0.0000    0.0000
  band No.  band energies     occupation
     83       1.4293      2.00000
     84       1.6753      2.00000
     85       3.0786      0.00000
     86       3.1362      0.00000
 k-point    10 :      -0.3333    0.3333    0.5000
  band No.  band energies     occupation
     83       1.4315      2.00000
     84       1.7765      2.00000
     85       3.1293      0.00000
     86       3.3297      0.00000
```

Its gap is 3.0786 − 1.8306 = 1.248 eV, and its least direct gap among these few points 1.353 eV. The hybrid then took these settings and cycles.

```
ENCUT = 500
NBANDS = 96
GGA = PE
LHFCALC = True
HFSCREEN = 0.20787
PRECFOCK = Fast
```

```
       N       E                     dE             d eps       ncg     rms          rms(c)
DAV:   1    -0.627910686846E+02   -0.62791E+02   -0.21385E+00  2876   0.121E+01    0.325E+00
DAV:   2    -0.628596570347E+02   -0.68588E-01   -0.40043E-01  3256   0.376E+00    0.265E+00
DAV:   3    -0.628597217832E+02   -0.64748E-04   -0.27876E-02  3432   0.899E-01    0.246E+00
DAV:   4    -0.628577274959E+02    0.19943E-02   -0.39970E-03  2664   0.422E-01    0.188E+00
DAV:   5    -0.628564875246E+02    0.12400E-02   -0.70317E-04  1284   0.274E-01    0.143E+00
DAV:   6    -0.628558896640E+02    0.59786E-03   -0.88091E-04  1268   0.184E-01    0.108E+00
DAV:   7    -0.628556555826E+02    0.23408E-03   -0.60635E-04  1268   0.187E-01    0.803E-01
DAV:   8    -0.628555512830E+02    0.10430E-03   -0.35149E-04  1188   0.172E-01
   1 F= -.62855551E+02 E0= -.62855551E+02  d E =-.920114E-62
```

These are its levels at every point that was run.

```
 k-point     1 :       0.0000    0.0000    0.0000
  band No.  band energies     occupation
     83       0.7293      2.00000
     84       0.9503      2.00000
     85       3.8643      0.00000
     86       4.0000      0.00000
 k-point     2 :       0.3333    0.0000    0.0000
  band No.  band energies     occupation
     83       0.6730      2.00000
     84       0.8539      2.00000
     85       3.6314      0.00000
     86       3.7543      0.00000
 k-point     3 :       0.0000    0.3333    0.0000
  band No.  band energies     occupation
     83       0.7229      2.00000
     84       0.9635      2.00000
     85       3.9144      0.00000
     86       4.1038      0.00000
 k-point     4 :       0.3333    0.3333    0.0000
  band No.  band energies     occupation
     83       0.6993      2.00000
     84       0.9072      2.00000
     85       3.6329      0.00000
     86       3.8034      0.00000
 k-point     5 :      -0.3333    0.3333    0.0000
  band No.  band energies     occupation
     83       0.7004      2.00000
     84       0.9010      2.00000
     85       3.6552      0.00000
     86       3.8700      0.00000
 k-point     6 :       0.0000    0.0000    0.5000
  band No.  band energies     occupation
     83       0.7130      2.00000
     84       0.9998      2.00000
     85       3.9030      0.00000
     86       4.1300      0.00000
 k-point     7 :       0.3333    0.0000    0.5000
  band No.  band energies     occupation
     83       0.7241      2.00000
     84       0.9134      2.00000
     85       3.6445      0.00000
     86       3.7920      0.00000
 k-point     8 :       0.0000    0.3333    0.5000
  band No.  band energies     occupation
     83       0.7417      2.00000
     84       0.9694      2.00000
     85       3.9137      0.00000
     86       4.1288      0.00000
 k-point     9 :       0.3333    0.3333    0.5000
  band No.  band energies     occupation
     83       0.6863      2.00000
     84       0.9461      2.00000
     85       3.6426      0.00000
     86       3.8669      0.00000
 k-point    10 :      -0.3333    0.3333    0.5000
  band No.  band energies     occupation
     83       0.6875      2.00000
     84       0.9411      2.00000
     85       3.6398      0.00000
     86       3.8890      0.00000
 k-point    11 :       0.5000    0.0000    0.0000
  band No.  band energies     occupation
     83       0.6659      2.00000
     84       0.8181      2.00000
     85       3.5652      0.00000
     86       3.6732      0.00000
```

The valence top lies at (0, 0, 0.5) and the conduction bottom at (0.5, 0, 0), so the gap is 3.5652 − 0.9998 = 2.565 eV. Among these points the least direct gap is 2.696 eV, at (0.333, 0.333, 0.5). At the same settings the hybrid thus changes the gap by +1.317 eV. Those settings, with no rVV10, a lower cutoff and fewer points, take the gap from r²SCAN+rVV10's 1.238 to 1.248 eV, which no error bar here covers. Against the gap of the spectrum's own bands, HSE06's lies 2.5654 − 1.2381 = 1.3273 eV higher. Moving all their empty levels up by that puts their least direct gap at 1.310 + 1.327 = 2.64 eV.

For an error bar both were run again on a 2×2×1 mesh. First r²SCAN, then HSE06:

```
 k-point     5 :       0.0000    0.0000    0.5000
  band No.  band energies     occupation
     83       1.5861      2.00000
     84       1.8371      2.00000
     85       3.4179      0.00000
     86       3.6525      0.00000
 k-point     2 :       0.5000    0.0000    0.0000
  band No.  band energies     occupation
     83       1.4311      2.00000
     84       1.6817      2.00000
     85       3.0832      0.00000
     86       3.1456      0.00000
```

```
 k-point     5 :       0.0000    0.0000    0.5000
  band No.  band energies     occupation
     83       0.7193      2.00000
     84       1.0036      2.00000
     85       3.9044      0.00000
     86       4.1236      0.00000
 k-point     2 :       0.5000    0.0000    0.0000
  band No.  band energies     occupation
     83       0.6606      2.00000
     84       0.8197      2.00000
     85       3.5732      0.00000
     86       3.6828      0.00000
```

Here the gaps are 3.0832 − 1.8371 = 1.246 eV and 3.5732 − 1.0036 = 2.570 eV, so the hybrid's change is +1.323 eV. HSE06's gaps on the two meshes differ by |2.5654 − 2.5696| = 0.0042 eV.

Heavy atoms' orbitals make up part of the band edges, so r²SCAN was also run with spinors and spin–orbit coupling, self-consistently on a 2×2×2 mesh with the band edges' own points added. These are the edges without the coupling, and then with it, where each level holds one electron.

```
 k-point     5 :       0.0000    0.0000    0.5000
  band No.  band energies     occupation
     83       1.5768      2.00000
     84       1.8301      2.00000
     85       3.4084      0.00000
     86       3.6440      0.00000
 k-point     2 :       0.5000    0.0000    0.0000
  band No.  band energies     occupation
     83       1.4290      2.00000
     84       1.6747      2.00000
     85       3.0786      0.00000
     86       3.1355      0.00000
```

```
 k-point     5 :       0.0000    0.0000    0.5000
  band No.  band energies     occupation
    165       1.6280      1.00000
    166       1.6280      1.00000
    167       1.8537      1.00000
    168       1.8537      1.00000
    169       3.4098      0.00000
    170       3.4098      0.00000
    171       3.6495      0.00000
    172       3.6495      0.00000
 k-point     2 :       0.5000    0.0000    0.0000
  band No.  band energies     occupation
    165       1.4724      1.00000
    166       1.4724      1.00000
    167       1.7060      1.00000
    168       1.7060      1.00000
    169       3.0829      0.00000
    170       3.0829      0.00000
    171       3.1399      0.00000
    172       3.1399      0.00000
```

The gap goes from 3.0786 − 1.8301 = 1.248 eV to 3.0829 − 1.8537 = 1.229 eV, a change of -0.019 eV. Added to HSE06's gap, that gives 2.55 eV. The spectrum below leaves the coupling out.

#### Which transitions are allowed

A transition's oscillator strength along an axis is f = ΔE |r|² / (ħ²/2m), with r the dipole between its two states, read from VASP's file WAVEDER. It is added up over degenerate levels, for one spin. ħ²/2m is 3.810 eV Å². Here and below, physical constants are CODATA's. V1 is the highest filled band and C1 the lowest empty one. Here a transition counts as allowed if f reaches 0.05 along some axis, as forbidden if it stays under 0.001, and as weak in between. These are the lowest at the points of the further run, among those from at most the 11 highest filled bands to at most the 7 lowest empty ones, with r²SCAN+rVV10's own energies.

At (-0.4, 0.4, 0.333):

| ΔE (eV) | From | To | r² along x, y, z (Å²) | f along x | f along y | f along z | Kind |
| --- | --- | --- | --- | --- | --- | --- | --- |
| 1.310 | V1 (Pd d 76% and Cl p 22%) | C1 (Pd d 69% and Cl p 28%) | 0.0029, 0.0042, 0.0060 | 0.0010 | 0.0014 | 0.0021 | weak |
| 1.455 | V1 (Pd d 76% and Cl p 22%) | C2 (Pd d 70% and Cl p 26%) | 0.0030, 0.0000, 0.0089 | 0.0011 | 0.0000 | 0.0034 | weak |
| 1.664 | V2 (Pd d 61% and Cl p 36%) | C1 (Pd d 69% and Cl p 28%) | 0.0005, 0.0014, 0.0202 | 0.0002 | 0.0006 | 0.0088 | weak |
| 1.678 | V1 (Pd d 76% and Cl p 22%) | C3 (Pd d 64% and Cl p 23%) | 0.0779, 0.0388, 0.0001 | 0.0343 | 0.0171 | 0.0001 | weak |
| 1.707 | V3 (Pd d 74% and Cl p 23%) | C1 (Pd d 69% and Cl p 28%) | 0.0003, 0.0028, 0.0001 | 0.0001 | 0.0012 | 0.0001 | weak |
| 1.809 | V2 (Pd d 61% and Cl p 36%) | C2 (Pd d 70% and Cl p 26%) | 0.0008, 0.0001, 0.0033 | 0.0004 | 0.0000 | 0.0016 | weak |
| 1.822 | V4 (Pd d 72% and Cl p 25%) | C1 (Pd d 69% and Cl p 28%) | 0.0030, 0.0249, 0.0078 | 0.0015 | 0.0119 | 0.0037 | weak |
| 1.852 | V3 (Pd d 74% and Cl p 23%) | C2 (Pd d 70% and Cl p 26%) | 0.0000, 0.0005, 0.0293 | 0.0000 | 0.0003 | 0.0143 | weak |
| 1.877 | V1 (Pd d 76% and Cl p 22%) | C4 (Pd d 58% and Cl p 30%) | 0.0002, 0.0123, 0.0664 | 0.0001 | 0.0060 | 0.0327 | weak |
| 1.877 | V5 (Pd d 72% and Cl p 26%) | C1 (Pd d 69% and Cl p 28%) | 0.0001, 0.0162, 0.0003 | 0.0001 | 0.0080 | 0.0002 | weak |
| 1.916 | V6 (Pd d 71% and Cl p 26%) | C1 (Pd d 69% and Cl p 28%) | 0.0052, 0.0089, 0.0687 | 0.0026 | 0.0045 | 0.0345 | weak |
| 1.967 | V4 (Pd d 72% and Cl p 25%) | C2 (Pd d 70% and Cl p 26%) | 0.0417, 0.0045, 0.0005 | 0.0215 | 0.0023 | 0.0003 | weak |

At (0, 0, 0.5):

| ΔE (eV) | From | To | r² along x, y, z (Å²) | f along x | f along y | f along z | Kind |
| --- | --- | --- | --- | --- | --- | --- | --- |
| 1.576 | V1 (Pd d 77% and Cl p 21%) | C1 (Pd d 63% and Cl p 37%) | 0.0000, 0.0000, 0.0000 | 0.0000 | 0.0000 | 0.0000 | forbidden |
| 1.809 | V1 (Pd d 77% and Cl p 21%) | C2 (Pd d 70% and Cl p 27%) | 0.0000, 0.0000, 0.0000 | 0.0000 | 0.0000 | 0.0000 | forbidden |
| 1.829 | V1 (Pd d 77% and Cl p 21%) | C3 (Pd d 62% and Cl p 25%) | 0.0579, 0.0375, 0.0004 | 0.0278 | 0.0180 | 0.0002 | weak |
| 1.829 | V2 (Pd d 74% and Cl p 26%) | C1 (Pd d 63% and Cl p 37%) | 0.0000, 0.0000, 0.0000 | 0.0000 | 0.0000 | 0.0000 | forbidden |
| 1.879 | V3 (Pd d 74% and Cl p 26%) | C1 (Pd d 63% and Cl p 37%) | 0.0000, 0.0000, 0.0000 | 0.0000 | 0.0000 | 0.0000 | forbidden |
| 2.001 | V4 (Pd d 82% and Cl p 13%) | C1 (Pd d 63% and Cl p 37%) | 0.0000, 0.0000, 0.0000 | 0.0000 | 0.0000 | 0.0000 | forbidden |
| 2.031 | V5 (Pd d 64% and Cl p 35%) | C1 (Pd d 63% and Cl p 37%) | 0.0235, 0.0011, 0.0006 | 0.0125 | 0.0006 | 0.0003 | weak |
| 2.063 | V2 (Pd d 74% and Cl p 26%) | C2 (Pd d 70% and Cl p 27%) | 0.0000, 0.0000, 0.0000 | 0.0000 | 0.0000 | 0.0000 | forbidden |
| 2.082 | V2 (Pd d 74% and Cl p 26%) | C3 (Pd d 62% and Cl p 25%) | 0.0055, 0.0020, 0.0022 | 0.0030 | 0.0011 | 0.0012 | weak |
| 2.084 | V1 (Pd d 77% and Cl p 21%) | C4 (Pd d 60% and Cl p 31%) | 0.0000, 0.0000, 0.0000 | 0.0000 | 0.0000 | 0.0000 | forbidden |
| 2.112 | V3 (Pd d 74% and Cl p 26%) | C2 (Pd d 70% and Cl p 27%) | 0.0000, 0.0000, 0.0000 | 0.0000 | 0.0000 | 0.0000 | forbidden |
| 2.132 | V3 (Pd d 74% and Cl p 26%) | C3 (Pd d 62% and Cl p 25%) | 0.0059, 0.0102, 0.0041 | 0.0033 | 0.0057 | 0.0023 | weak |

At (0.5, 0, 0):

| ΔE (eV) | From | To | r² along x, y, z (Å²) | f along x | f along y | f along z | Kind |
| --- | --- | --- | --- | --- | --- | --- | --- |
| 1.395 | V1 (Pd d 79% and Cl p 19%) | C1 (Pd d 67% and Cl p 26%) | 0.0024, 0.0220, 0.0585 | 0.0009 | 0.0080 | 0.0214 | weak |
| 1.455 | V1 (Pd d 79% and Cl p 19%) | C2 (Pd d 71% and Cl p 27%) | 0.0000, 0.0000, 0.0000 | 0.0000 | 0.0000 | 0.0000 | forbidden |
| 1.603 | V1 (Pd d 79% and Cl p 19%) | C3 (Pd d 61% and Cl p 28%) | 0.0637, 0.0004, 0.1418 | 0.0268 | 0.0002 | 0.0597 | allowed |
| 1.639 | V2 (Pd d 80% and Cl p 15%) | C1 (Pd d 67% and Cl p 26%) | 0.0000, 0.0000, 0.0000 | 0.0000 | 0.0000 | 0.0000 | forbidden |
| 1.700 | V2 (Pd d 80% and Cl p 15%) | C2 (Pd d 71% and Cl p 27%) | 0.0005, 0.0000, 0.0301 | 0.0002 | 0.0000 | 0.0134 | weak |
| 1.812 | V3+4 (Pd d 62% and Cl p 36%) | C1 (Pd d 67% and Cl p 26%) | 0.0008, 0.1010, 0.0352 | 0.0004 | 0.0481 | 0.0168 | weak |
| 1.848 | V2 (Pd d 80% and Cl p 15%) | C3 (Pd d 61% and Cl p 28%) | 0.0000, 0.0000, 0.0000 | 0.0000 | 0.0000 | 0.0000 | forbidden |
| 1.864 | V5 (Pd d 60% and Cl p 37%) | C1 (Pd d 67% and Cl p 26%) | 0.0000, 0.0000, 0.0000 | 0.0000 | 0.0000 | 0.0000 | forbidden |
| 1.873 | V3+4 (Pd d 62% and Cl p 36%) | C2 (Pd d 71% and Cl p 27%) | 0.0468, 0.0061, 0.0236 | 0.0230 | 0.0030 | 0.0116 | weak |
| 1.925 | V5 (Pd d 60% and Cl p 37%) | C2 (Pd d 71% and Cl p 27%) | 0.0012, 0.0000, 0.0001 | 0.0006 | 0.0000 | 0.0000 | forbidden |
| 1.930 | V6 (Pd d 77% and Cl p 22%) | C1 (Pd d 67% and Cl p 26%) | 0.0028, 0.0096, 0.0841 | 0.0014 | 0.0049 | 0.0426 | weak |
| 1.931 | V1 (Pd d 79% and Cl p 19%) | C4 (Pd d 62%, Cl p 24% and S p 10%) | 0.0000, 0.0000, 0.0000 | 0.0000 | 0.0000 | 0.0000 | forbidden |

At Γ:

| ΔE (eV) | From | To | r² along x, y, z (Å²) | f along x | f along y | f along z | Kind |
| --- | --- | --- | --- | --- | --- | --- | --- |
| 1.580 | V1 (Pd d 79% and Cl p 19%) | C1 (Pd d 62% and Cl p 35%) | 0.0000, 0.0000, 0.0000 | 0.0000 | 0.0000 | 0.0000 | forbidden |
| 1.712 | V1 (Pd d 79% and Cl p 19%) | C2 (Pd d 58% and Cl p 30%) | 0.0000, 0.0000, 0.0000 | 0.0000 | 0.0000 | 0.0000 | forbidden |
| 1.796 | V2 (Pd d 72% and Cl p 27%) | C1 (Pd d 62% and Cl p 35%) | 0.0000, 0.0000, 0.0000 | 0.0000 | 0.0000 | 0.0000 | forbidden |
| 1.835 | V3 (Pd d 72% and Cl p 28%) | C1 (Pd d 62% and Cl p 35%) | 0.0000, 0.0000, 0.0000 | 0.0000 | 0.0000 | 0.0000 | forbidden |
| 1.871 | V1 (Pd d 79% and Cl p 19%) | C3 (Pd d 60%, Cl p 26% and S p 11%) | 0.0297, 0.0537, 0.0231 | 0.0146 | 0.0264 | 0.0113 | weak |
| 1.915 | V1 (Pd d 79% and Cl p 19%) | C4 (Pd d 67% and Cl p 28%) | 0.0000, 0.0000, 0.0000 | 0.0000 | 0.0000 | 0.0000 | forbidden |
| 1.928 | V2 (Pd d 72% and Cl p 27%) | C2 (Pd d 58% and Cl p 30%) | 0.0000, 0.0000, 0.0000 | 0.0000 | 0.0000 | 0.0000 | forbidden |
| 1.968 | V3 (Pd d 72% and Cl p 28%) | C2 (Pd d 58% and Cl p 30%) | 0.0000, 0.0000, 0.0000 | 0.0000 | 0.0000 | 0.0000 | forbidden |
| 1.990 | V4 (Pd d 85% and Cl p 11%) | C1 (Pd d 62% and Cl p 35%) | 0.0000, 0.0000, 0.0000 | 0.0000 | 0.0000 | 0.0000 | forbidden |
| 2.075 | V5 (Pd d 60% and Cl p 37%) | C1 (Pd d 62% and Cl p 35%) | 0.0456, 0.0587, 0.0012 | 0.0248 | 0.0319 | 0.0006 | weak |
| 2.087 | V2 (Pd d 72% and Cl p 27%) | C3 (Pd d 60%, Cl p 26% and S p 11%) | 0.0015, 0.0209, 0.0002 | 0.0008 | 0.0114 | 0.0001 | weak |
| 2.122 | V4 (Pd d 85% and Cl p 11%) | C2 (Pd d 58% and Cl p 30%) | 0.0000, 0.0000, 0.0000 | 0.0000 | 0.0000 | 0.0000 | forbidden |

The lowest transition, at (-0.4, 0.4, 0.333), goes from Pd d 76% and Cl p 22% to Pd d 69% and Cl p 28%. It is weak, with f = 0.002 along z. The lowest allowed one at the points listed lies 0.293 eV higher, at (0.5, 0, 0).

#### The spectrum

These are rows of VASP's imaginary part, every 0.1 eV and then every 0.5, on the 5×5×3 mesh, from just under the gap, before any shift.

```
  frequency dependent IMAGINARY DIELECTRIC FUNCTION (independent particle, no local field effects) density-density
     E(ev)      X         Y         Z        XY        YZ        ZX
    1.100000    0.000000    0.000000    0.000000    0.000000    0.000000    0.000000
    1.200000    0.000000    0.000000    0.000000    0.000000    0.000000    0.000000
    1.300000    0.000000    0.000000    0.000000    0.000000    0.000000    0.000000
    1.400000    0.022193    0.018889    0.035911    0.012132    0.017743    0.013386
    1.500000    0.075662    0.050238    0.178477    0.011064    0.034371   -0.008107
    1.600000    0.287321    0.083881    0.308426    0.087839   -0.002851   -0.040719
    1.700000    0.373247    0.293676    0.594057    0.180236   -0.030464   -0.006271
    1.800000    0.502696    0.395102    0.588575    0.263189    0.033492    0.138497
    1.900000    0.647486    0.375165    0.708864    0.214637    0.130851    0.319736
    2.000000    1.645284    0.675055    1.218968    0.238210    0.060767    0.736782
    2.100000    1.917581    0.723662    1.320383    0.252247    0.220551    0.874555
    2.200000    2.679976    0.991262    1.862047    0.228957    0.411454    0.967049
    2.300000    2.209684    0.949772    2.328500    0.280699    0.511839    1.115739
    2.400000    1.902329    0.912884    2.928023    0.406848    0.737552    1.147922
    2.500000    1.811398    0.662246    9.425212    0.388617    0.332461    1.183967
    2.600000    1.696904    0.451474    4.458152    0.247463    0.380030    1.183082
    2.700000    1.584621    0.632093    4.994674    0.114997    0.209725    0.633027
    2.800000    1.889722    0.629570    4.752669    0.348598    0.338800    0.581287
    2.900000    1.605145    0.579696    3.882214    0.269901    0.286095    0.741994
    3.000000    1.782821    1.312634    4.888410    0.040343    0.314388    0.511378
    3.100000    1.644917    2.571872    6.675179   -0.202734   -0.091699    0.832971
    3.200000    1.682528    2.559510    7.075272   -0.087380    0.037424    0.398812
    3.300000    2.175121    3.494318    8.186612   -0.268605   -0.236548    0.066500
    3.400000    4.191351    3.860768    8.517585   -0.018852    0.167095   -0.028240
    3.500000    9.862724    3.994844    9.083986   -0.156724    0.877929   -0.045516
    3.600000    7.340177    4.389479    7.627126    0.037971    0.670685   -0.260967
    3.700000    6.704106    2.372984    8.400608    0.673387    0.221687   -0.865437
    3.800000    7.291240    2.503201    4.684886    0.333551    0.057111   -1.157195
    3.900000    8.657040    2.206378    4.866236    0.213935   -0.651081   -2.918260
    4.000000    7.287713    1.647347    5.678580    0.398909   -0.672771   -2.554833
    4.100000    7.308208    1.551894    8.574960    0.174513   -0.101552   -0.454063
    4.200000    5.321244    1.763310    5.035912    0.218475   -0.090344    0.022874
    4.300000    4.252924    2.047169    4.593149    0.131311    0.178188    0.858592
    4.400000    3.915467    1.724900    4.831458    0.218994    0.243460    0.805656
    4.500000    3.704542    2.023796    8.376822    0.451616    0.037198    0.309421
    4.600000    3.529396    1.402744    4.978532    0.552017   -0.077221   -0.270613
    4.700000    2.437245    1.557173    3.674054    0.253098   -0.211279    0.031118
    4.800000    3.025338    1.888951    3.825419    0.048047   -0.174262   -0.033530
    4.900000    2.931042    1.894278    3.524964   -0.008563   -0.211658    0.232388
    5.000000    2.872690    2.158468    3.786765   -0.012676   -0.188738   -0.316742
    5.100000    3.358670    2.511768    3.075238   -0.140682   -0.119705   -0.603893
    5.200000    2.522825    2.157996    2.310640   -0.160130   -0.112273   -0.436952
    5.300000    1.733229    2.272998    2.203503   -0.064778   -0.157890   -0.629961
    5.400000    1.902081    1.953437    1.791987   -0.258467   -0.171121   -0.611271
    5.500000    1.494871    1.831668    3.265976   -0.319793   -0.111207   -0.238888
    5.600000    1.755857    1.897002    1.978605   -0.331835   -0.001310   -0.111900
    5.700000    1.930218    2.205130    3.125522   -0.276155    0.151568    0.550578
    5.800000    1.793171    2.049179    4.078845   -0.001128    0.056551    0.714057
    5.900000    2.241192    1.990490    3.535958    0.126254   -0.020018    0.266978
    6.000000    2.063446    2.417094    2.401895    0.309083   -0.096333    0.109014
    6.100000    1.870544    3.045569    2.411735    0.007241   -0.021414    0.164004
    6.200000    2.248226    3.763712    1.398534   -0.555175   -0.033429    0.281795
    6.300000    1.903999    3.494393    1.193645   -0.694587   -0.107731    0.289780
    6.400000    1.921761    3.698396    2.357869   -0.554928    0.158423    0.274265
    6.500000    3.601774    2.621490    2.698782   -0.579267   -0.079928    0.374001
    6.600000    2.024411    2.274863    1.882933   -0.591567   -0.076017   -0.098911
    6.700000    2.007660    2.610140    2.002740   -0.594110   -0.055694   -0.222332
    6.800000    1.345598    1.989468    1.884272   -0.239292    0.006765   -0.400215
    6.900000    1.273076    1.969694    2.072763   -0.081246   -0.064089   -0.532310
    7.000000    0.992536    1.872986    1.665219    0.022342   -0.139569   -0.380191
    7.100000    1.142110    2.207631    1.313734   -0.054980   -0.124194   -0.152910
    7.200000    1.390347    2.718242    1.233201   -0.206491   -0.096908   -0.239638
    7.300000    1.516229    2.514013    1.260863    0.028113   -0.068418   -0.259867
    7.400000    1.578457    2.071269    1.300623    0.012727   -0.098345   -0.152362
    7.500000    1.678417    1.979388    1.533794   -0.090107   -0.139518   -0.178585
    7.600000    1.666867    2.332195    1.555481   -0.083757   -0.114315   -0.091243
    7.700000    1.284518    2.288762    1.712605   -0.121698   -0.031017   -0.135403
    7.800000    1.408525    3.011871    1.308142    0.310633   -0.067084   -0.026763
    7.900000    1.296187    1.902010    1.402209    0.213645   -0.020582   -0.005954
    8.000000    1.647389    1.711666    1.631055    0.381359    0.121478    0.214261
    8.100000    1.976047    1.297296    1.935204   -0.014116    0.182186    0.276592
    8.200000    2.564594    1.531944    2.018190   -0.041313    0.121398    0.242541
    8.300000    3.153826    1.523021    2.319467   -0.259213    0.121646    0.276896
    8.400000    3.224902    1.573023    2.335529   -0.035476    0.019370    0.163744
    8.500000    2.524556    1.796987    2.754117    0.066425   -0.053636   -0.040651
    8.600000    2.069879    1.739615    2.110560   -0.082458   -0.017436   -0.111976
    8.700000    2.245827    1.609054    2.296999   -0.011459   -0.066349   -0.042638
    8.800000    2.248153    1.217753    1.815115    0.150863    0.138096    0.030538
    8.900000    2.115036    1.102628    1.912638    0.096972   -0.039615    0.005078
    9.000000    2.440562    1.325983    2.096686    0.064009   -0.028081    0.077992
    9.100000    2.055872    1.209351    1.673957    0.054951   -0.056538    0.095294
    9.200000    2.829047    1.915684    4.367676   -0.042541    0.117020   -1.098898
    9.300000    2.075826    2.940277    2.431938   -0.089988   -0.193048   -0.017380
    9.400000    2.497157    7.796817    2.873915   -1.456712   -0.444568   -0.263630
    9.500000    3.611626    9.380452    6.513693   -2.097073   -0.058644   -1.812993
    9.600000    4.354063    8.977956    8.765159   -1.419949   -1.194401   -2.597274
    9.700000    3.188416    3.362161    3.763380   -0.226589    0.057902   -0.434075
    9.800000    2.696823    3.300159    2.622014   -0.088014    0.087960    0.195596
    9.900000    3.053111    2.327334    2.848206    0.354811    0.053350    0.267416
   10.000000    3.294878    2.227827    2.929069    0.290496    0.038192    0.147604
   10.100000    3.159731    2.189181    2.869632    0.323314    0.063280    0.294280
   10.200000    3.041380    2.328028    2.709194    0.139957   -0.023380    0.183291
   10.300000    3.021067    2.586475    2.792253    0.039434    0.012665    0.221424
   10.400000    2.749048    2.530192    2.613053   -0.022281    0.009585    0.168958
   10.500000    2.629757    2.513916    2.926088    0.021103    0.016352    0.109336
   10.600000    2.693434    2.776156    3.363592    0.003548   -0.044568    0.195095
   10.700000    3.007609    3.252996    3.746882   -0.075468    0.103092    0.261253
   10.800000    3.052493    3.597574    3.873139   -0.182206   -0.030566    0.134140
   10.900000    3.128519    3.331664    4.170450   -0.203092   -0.041574    0.246934
   11.000000    2.901485    3.126699    4.038899   -0.225964   -0.112420    0.259848
   11.100000    3.193347    3.349447    3.824129   -0.197986    0.112216    0.216872
   11.200000    3.395895    3.465919    3.431011   -0.148373    0.146739    0.078451
   11.300000    2.836327    3.194098    3.102397   -0.149497    0.039709   -0.169077
   11.500000    3.299570    3.535623    3.363263   -0.079425    0.116919   -0.166066
   12.000000    2.972146    3.314209    2.900817   -0.114848    0.000140   -0.205449
   12.500000    3.103690    2.988545    2.815056    0.177803   -0.057333   -0.150187
   13.000000    3.568270    3.012043    3.232956    0.282694    0.145359    0.168686
   13.500000    3.031091    2.591756    2.754216    0.224460   -0.116918   -0.174726
   14.000000    2.993260    2.451060    2.679894    0.177351   -0.026890   -0.024085
   14.500000    2.706417    2.261759    2.516152    0.123818   -0.022347   -0.007324
   15.000000    2.487946    2.226193    2.373883   -0.016706    0.067218    0.123399
   15.500000    2.399339    2.045825    2.112744    0.087663   -0.022460    0.109918
   16.000000    2.233296    1.786228    1.872820    0.170844   -0.015949    0.110602
   16.500000    1.896211    1.531446    1.612540    0.066686    0.069887    0.057739
   17.000000    1.639772    1.433471    1.408532   -0.009628    0.033949    0.087674
   17.500000    1.420903    1.320312    1.228735    0.115427    0.011503    0.049502
   18.000000    1.130740    1.307341    1.036356    0.044058    0.041773    0.106705
   18.500000    1.002571    1.147892    0.891351    0.017953    0.017360    0.087442
   19.000000    0.920903    1.107082    0.825634   -0.022807    0.006512    0.062971
   19.500000    0.834968    1.054171    0.776638   -0.029612   -0.003999    0.035671
   20.000000    0.689755    1.062524    0.666001   -0.001484   -0.022195    0.049433
   20.500000    0.647242    0.928752    0.579778   -0.046766   -0.020415    0.034659
   21.000000    0.545600    0.857078    0.498868   -0.031708   -0.021490    0.020087
   21.500000    0.517425    0.744918    0.472426   -0.026866   -0.010511    0.007265
   22.000000    0.461010    0.654421    0.411353   -0.019986    0.005645    0.013817
   22.500000    0.406522    0.588478    0.410406    0.004719    0.023960    0.006546
   23.000000    0.379136    0.521080    0.367376   -0.008080    0.003049   -0.001908
   23.500000    0.359056    0.464806    0.315232   -0.012942    0.001897   -0.012021
```

Every transition under 30 eV was moved up by the 1.327 eV that brings the gap to HSE06's, with its dipole kept, and ε₁ was found again. That takes the mean static permittivity from 5.27 to 4.40, with principal values from 3.68 to 5.09.

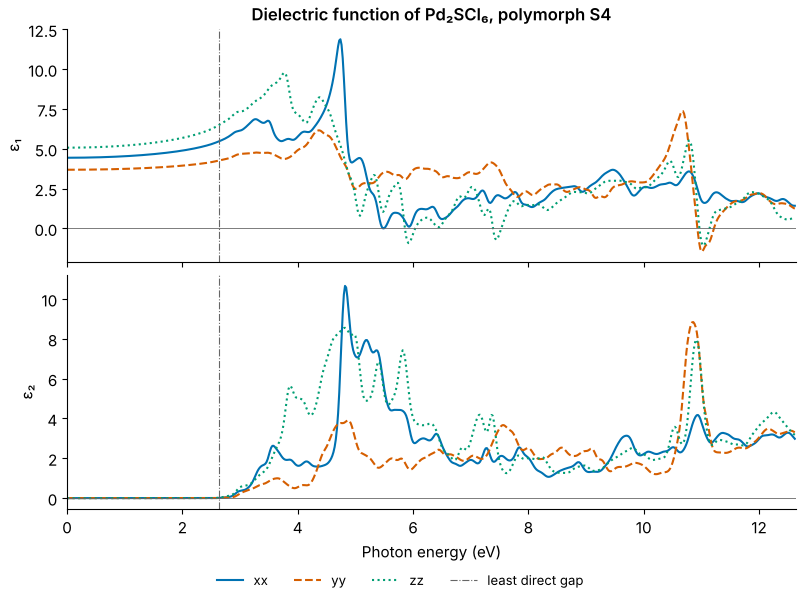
The real (top) and imaginary (bottom) diagonal parts of the dielectric tensor from independent transitions in r²SCAN+rVV10, moved up by 1.33 eV to HSE06's gap, smoothed by 0.05 eV.

The table gives the tensor that results, in the axes above, each value as a mean over 0.02 eV. The complex index is n + ik = √ε, the absorption coefficient is α = 4πk/λ, and the reflectance face on is |(√ε − 1)/(√ε + 1)|². In the table n, k and α are those of the mean of the tensor's diagonal, and R is the mean over its three principal polarisations.

| Energy (eV) | ε₁ xx | ε₁ yy | ε₁ zz | ε₁ xy | ε₁ xz | ε₁ yz | ε₂ xx | ε₂ yy | ε₂ zz | ε₂ xy | ε₂ xz | ε₂ yz | n | k | α (1/µm) | R (%) |
| --- | --- | --- | --- | --- | --- | --- | --- | --- | --- | --- | --- | --- | --- | --- | --- | --- |
| 0.0 | 4.44 | 3.69 | 5.07 | 0.05 | 0.07 | 0.06 | 0.00 | 0.00 | 0.00 | 0.00 | 0.00 | 0.00 | 2.098 | 0.000 | 0.00 | 12.5 |
| 0.5 | 4.47 | 3.70 | 5.11 | 0.05 | 0.07 | 0.06 | 0.00 | 0.00 | 0.00 | 0.00 | 0.00 | 0.00 | 2.103 | 0.000 | 0.00 | 12.6 |
| 1.0 | 4.54 | 3.74 | 5.20 | 0.06 | 0.08 | 0.07 | 0.00 | 0.00 | 0.00 | 0.00 | 0.00 | 0.00 | 2.120 | 0.000 | 0.00 | 12.8 |
| 1.5 | 4.67 | 3.82 | 5.38 | 0.06 | 0.10 | 0.08 | 0.00 | 0.00 | 0.00 | 0.00 | 0.00 | 0.00 | 2.150 | 0.000 | 0.00 | 13.2 |
| 1.7 | 4.74 | 3.86 | 5.49 | 0.07 | 0.11 | 0.08 | 0.00 | 0.00 | 0.00 | 0.00 | 0.00 | 0.00 | 2.167 | 0.000 | 0.00 | 13.5 |
| 1.8 | 4.79 | 3.89 | 5.55 | 0.07 | 0.12 | 0.09 | 0.00 | 0.00 | 0.00 | 0.00 | 0.00 | 0.00 | 2.177 | 0.000 | 0.00 | 13.6 |
| 1.9 | 4.84 | 3.91 | 5.61 | 0.08 | 0.13 | 0.09 | 0.00 | 0.00 | 0.00 | 0.00 | 0.00 | 0.00 | 2.188 | 0.000 | 0.00 | 13.8 |
| 2.0 | 4.89 | 3.94 | 5.69 | 0.08 | 0.13 | 0.09 | 0.00 | 0.00 | 0.00 | 0.00 | 0.00 | 0.00 | 2.200 | 0.000 | 0.00 | 14.0 |
| 2.1 | 4.95 | 3.98 | 5.77 | 0.09 | 0.14 | 0.10 | 0.00 | 0.00 | 0.00 | 0.00 | 0.00 | 0.00 | 2.214 | 0.000 | 0.00 | 14.1 |
| 2.2 | 5.02 | 4.02 | 5.87 | 0.09 | 0.16 | 0.11 | 0.00 | 0.00 | 0.00 | 0.00 | 0.00 | 0.00 | 2.229 | 0.000 | 0.00 | 14.4 |
| 2.3 | 5.10 | 4.06 | 5.97 | 0.10 | 0.17 | 0.11 | 0.00 | 0.00 | 0.00 | 0.00 | 0.00 | 0.00 | 2.246 | 0.000 | 0.00 | 14.6 |
| 2.4 | 5.19 | 4.11 | 6.09 | 0.11 | 0.19 | 0.12 | 0.00 | 0.00 | 0.00 | 0.00 | 0.00 | 0.00 | 2.265 | 0.000 | 0.00 | 14.9 |
| 2.5 | 5.29 | 4.16 | 6.24 | 0.13 | 0.21 | 0.13 | 0.00 | 0.00 | 0.00 | 0.00 | 0.00 | 0.00 | 2.287 | 0.000 | 0.00 | 15.2 |
| 2.6 | 5.42 | 4.24 | 6.42 | 0.15 | 0.24 | 0.15 | 0.00 | 0.00 | 0.00 | 0.00 | 0.00 | 0.00 | 2.315 | 0.000 | 0.00 | 15.6 |
| 2.7 | 5.57 | 4.31 | 6.63 | 0.16 | 0.26 | 0.16 | 0.03 | 0.03 | 0.06 | 0.01 | 0.02 | 0.04 | 2.346 | 0.009 | 0.25 | 16.0 |
| 2.8 | 5.76 | 4.41 | 6.86 | 0.19 | 0.26 | 0.16 | 0.06 | 0.04 | 0.16 | 0.02 | 0.04 | 0.02 | 2.382 | 0.018 | 0.52 | 16.5 |
| 2.9 | 6.09 | 4.56 | 7.26 | 0.27 | 0.27 | 0.16 | 0.08 | 0.03 | 0.11 | 0.03 | 0.01 | 0.01 | 2.443 | 0.015 | 0.44 | 17.3 |
| 3.0 | 6.10 | 4.70 | 7.33 | 0.25 | 0.56 | 0.20 | 0.36 | 0.23 | 0.55 | 0.17 | -0.07 | -0.02 | 2.460 | 0.077 | 2.35 | 17.6 |
| 3.1 | 6.38 | 4.72 | 7.43 | 0.24 | 0.67 | 0.31 | 0.37 | 0.30 | 0.61 | 0.20 | 0.07 | -0.01 | 2.487 | 0.086 | 2.70 | 18.0 |
| 3.2 | 6.70 | 4.67 | 7.77 | 0.11 | 0.76 | 0.28 | 0.68 | 0.45 | 0.76 | 0.26 | 0.32 | 0.13 | 2.528 | 0.124 | 4.03 | 18.5 |
| 3.3 | 6.91 | 4.79 | 8.12 | 0.14 | 0.79 | 0.29 | 1.43 | 0.63 | 1.10 | 0.24 | 0.59 | 0.06 | 2.579 | 0.204 | 6.82 | 19.4 |
| 3.4 | 6.64 | 4.75 | 8.29 | 0.16 | 0.65 | 0.47 | 1.80 | 0.69 | 1.34 | 0.20 | 0.83 | 0.12 | 2.573 | 0.248 | 8.54 | 19.4 |
| 3.5 | 7.42 | 4.82 | 8.85 | 0.10 | 0.61 | 0.44 | 1.44 | 0.77 | 1.49 | 0.26 | 0.80 | 0.31 | 2.662 | 0.232 | 8.22 | 20.5 |
| 3.6 | 5.73 | 4.62 | 9.03 | 0.15 | 0.44 | 0.42 | 2.32 | 0.96 | 2.39 | 0.25 | 1.04 | 0.46 | 2.568 | 0.368 | 13.44 | 19.6 |
| 3.7 | 5.31 | 4.37 | 9.28 | -0.02 | 0.02 | 0.21 | 2.09 | 0.98 | 2.82 | 0.40 | 1.19 | 0.70 | 2.543 | 0.386 | 14.47 | 19.3 |
| 3.8 | 5.58 | 4.37 | 10.73 | -0.11 | -0.13 | -0.18 | 1.84 | 0.70 | 4.25 | 0.41 | 1.37 | 0.75 | 2.660 | 0.426 | 16.40 | 20.6 |
| 3.9 | 5.43 | 4.54 | 6.81 | -0.30 | -0.94 | -0.36 | 2.10 | 0.53 | 5.37 | 0.39 | 1.89 | 0.64 | 2.428 | 0.549 | 21.70 | 20.2 |
| 4.0 | 5.78 | 4.98 | 7.16 | -0.18 | -0.95 | -0.20 | 1.60 | 0.56 | 5.21 | 0.10 | 0.69 | 0.27 | 2.494 | 0.493 | 19.99 | 20.1 |
| 4.1 | 6.18 | 5.05 | 6.68 | -0.08 | -0.66 | -0.19 | 1.82 | 0.69 | 5.27 | 0.30 | 0.58 | 0.40 | 2.498 | 0.519 | 21.58 | 20.5 |
| 4.2 | 5.87 | 5.43 | 6.69 | -0.36 | -0.85 | -0.26 | 1.85 | 0.54 | 3.80 | 0.33 | 0.85 | 0.31 | 2.484 | 0.416 | 17.70 | 19.7 |
| 4.3 | 6.50 | 6.02 | 7.99 | -0.40 | -0.80 | -0.22 | 1.59 | 1.15 | 4.41 | 0.05 | 0.54 | 0.30 | 2.653 | 0.449 | 19.57 | 21.7 |
| 4.4 | 7.02 | 6.32 | 8.62 | -0.34 | -0.89 | -0.43 | 1.61 | 2.09 | 5.98 | -0.08 | 0.95 | 0.22 | 2.768 | 0.583 | 26.00 | 23.9 |
| 4.5 | 7.67 | 5.81 | 7.53 | -0.18 | -1.24 | -0.33 | 1.63 | 2.31 | 6.63 | -0.06 | 0.53 | 0.15 | 2.724 | 0.647 | 29.51 | 24.1 |
| 4.6 | 8.93 | 5.62 | 6.87 | -0.17 | -1.45 | -0.27 | 2.01 | 3.29 | 8.24 | -0.16 | 0.12 | -0.20 | 2.792 | 0.808 | 37.67 | 26.4 |
| 4.7 | 11.33 | 4.85 | 5.67 | 0.07 | -1.13 | 0.17 | 3.22 | 3.82 | 8.12 | -0.06 | -0.25 | -0.15 | 2.841 | 0.889 | 42.34 | 27.9 |
| 4.8 | 11.01 | 4.26 | 4.78 | 0.15 | -1.06 | 0.19 | 16.10 | 3.52 | 8.35 | -0.35 | -0.12 | 0.75 | 3.013 | 1.547 | 75.28 | 32.3 |
| 4.9 | 3.63 | 3.25 | 2.98 | 0.49 | -1.38 | -0.51 | 8.32 | 4.31 | 7.93 | -0.28 | -0.05 | 0.65 | 2.333 | 1.469 | 72.94 | 29.5 |
| 5.0 | 4.28 | 2.28 | 2.15 | 0.52 | -1.80 | -0.71 | 7.45 | 3.09 | 9.28 | 0.58 | -0.68 | 0.37 | 2.249 | 1.469 | 74.43 | 28.4 |
| 5.1 | 4.74 | 2.92 | 0.28 | 0.02 | -1.54 | -0.82 | 7.73 | 2.08 | 5.17 | 0.30 | -0.99 | 0.01 | 2.037 | 1.225 | 63.35 | 25.5 |
| 5.2 | 3.35 | 3.00 | 2.50 | -0.04 | -1.37 | -0.83 | 8.58 | 2.04 | 5.21 | 0.32 | -2.91 | -0.57 | 2.121 | 1.244 | 65.57 | 22.6 |
| 5.3 | 2.41 | 2.76 | 3.51 | -0.21 | 0.68 | -0.11 | 6.87 | 1.87 | 5.00 | 0.54 | -2.73 | -0.71 | 2.038 | 1.124 | 60.36 | 21.2 |
| 5.4 | 1.11 | 3.26 | 3.15 | -0.32 | 2.21 | 0.30 | 8.53 | 1.38 | 8.15 | 0.33 | -1.46 | -0.19 | 2.124 | 1.416 | 77.52 | 27.4 |
| 5.5 | -0.05 | 3.52 | 1.00 | -0.24 | 1.80 | -0.03 | 5.28 | 1.67 | 4.54 | 0.15 | -0.28 | 0.06 | 1.674 | 1.144 | 63.76 | 24.4 |
| 5.6 | 0.82 | 3.59 | 2.38 | 0.03 | 1.00 | 0.23 | 4.12 | 2.03 | 4.76 | 0.04 | 0.95 | 0.08 | 1.809 | 1.005 | 57.02 | 20.7 |
| 5.7 | 0.79 | 3.18 | 2.44 | -0.01 | -0.01 | -0.14 | 4.53 | 1.86 | 5.06 | 0.33 | 1.01 | 0.33 | 1.803 | 1.058 | 61.10 | 20.3 |
| 5.8 | 0.57 | 3.44 | 2.60 | -0.04 | -0.66 | -0.25 | 4.93 | 2.55 | 8.59 | 0.46 | 0.90 | -0.09 | 1.999 | 1.340 | 78.74 | 25.7 |
| 5.9 | -0.11 | 3.15 | -1.43 | -0.33 | -0.42 | -0.33 | 4.65 | 1.49 | 5.86 | 0.59 | -0.40 | 0.04 | 1.512 | 1.322 | 79.06 | 27.0 |
| 6.0 | 0.70 | 3.83 | -0.09 | -0.55 | -0.08 | -0.29 | 2.44 | 1.53 | 3.71 | 0.23 | -0.03 | -0.22 | 1.489 | 0.860 | 52.29 | 19.0 |
| 6.1 | 1.21 | 3.83 | 0.47 | -0.63 | -0.18 | -0.25 | 2.94 | 1.81 | 3.74 | 0.20 | -0.08 | -0.13 | 1.615 | 0.876 | 54.18 | 18.5 |
| 6.2 | 1.15 | 3.59 | 0.59 | -0.45 | -0.12 | -0.10 | 3.15 | 2.02 | 3.84 | -0.04 | 0.06 | -0.19 | 1.622 | 0.925 | 58.16 | 18.6 |
| 6.3 | 1.31 | 3.66 | 0.65 | -0.43 | -0.63 | -0.05 | 2.93 | 2.33 | 3.99 | -0.11 | -0.17 | -0.27 | 1.656 | 0.931 | 59.46 | 18.7 |
| 6.4 | 1.20 | 3.74 | 0.22 | -0.43 | -0.38 | -0.01 | 4.07 | 2.24 | 3.82 | -0.08 | -0.55 | -0.04 | 1.659 | 1.017 | 65.96 | 21.1 |
| 6.5 | 0.56 | 3.11 | 0.25 | -0.36 | -0.05 | -0.03 | 2.63 | 2.30 | 2.46 | -0.14 | -0.59 | -0.20 | 1.431 | 0.860 | 56.68 | 17.0 |
| 6.6 | 0.80 | 3.44 | 0.86 | -0.29 | -0.03 | -0.02 | 2.32 | 2.19 | 2.37 | -0.04 | -0.85 | -0.23 | 1.508 | 0.759 | 50.77 | 14.2 |
| 6.7 | 1.34 | 3.15 | 1.25 | -0.43 | 0.25 | 0.04 | 1.74 | 2.06 | 1.80 | -0.19 | -0.58 | -0.13 | 1.515 | 0.616 | 41.80 | 10.7 |
| 6.8 | 1.45 | 3.06 | 2.71 | -0.28 | 0.54 | 0.11 | 1.50 | 1.90 | 2.26 | -0.30 | -0.30 | -0.09 | 1.654 | 0.571 | 39.36 | 10.6 |
| 6.9 | 1.84 | 3.42 | 1.69 | -0.14 | 0.61 | 0.14 | 1.86 | 1.85 | 2.41 | -0.35 | -0.26 | -0.05 | 1.643 | 0.621 | 43.41 | 12.0 |
| 7.0 | 1.89 | 3.59 | 2.77 | -0.04 | 0.81 | 0.04 | 2.10 | 2.15 | 2.77 | -0.27 | 0.31 | 0.17 | 1.783 | 0.656 | 46.53 | 13.2 |
| 7.1 | 1.92 | 3.37 | 2.33 | 0.13 | 0.18 | -0.07 | 1.60 | 2.05 | 3.88 | -0.14 | 0.66 | 0.07 | 1.748 | 0.717 | 51.62 | 13.5 |
| 7.2 | 2.66 | 3.66 | 0.50 | -0.03 | -0.13 | -0.20 | 1.88 | 1.85 | 4.06 | 0.15 | 0.29 | 0.13 | 1.692 | 0.768 | 56.02 | 16.3 |
| 7.3 | 1.34 | 4.14 | 1.19 | -0.23 | -0.19 | -0.11 | 2.81 | 2.12 | 2.10 | 0.30 | 0.19 | -0.05 | 1.651 | 0.710 | 52.50 | 14.3 |
| 7.4 | 2.09 | 4.05 | -2.42 | -0.58 | -0.06 | -0.15 | 1.68 | 3.04 | 3.87 | 0.04 | 0.19 | -0.01 | 1.476 | 0.969 | 72.68 | 24.0 |
| 7.5 | 2.15 | 3.79 | -0.36 | -0.90 | -0.11 | -0.12 | 2.18 | 3.65 | 1.77 | -0.30 | 0.27 | 0.00 | 1.582 | 0.802 | 60.94 | 18.3 |
| 7.6 | 1.80 | 2.76 | 0.75 | -0.30 | -0.25 | -0.13 | 2.02 | 3.80 | 1.30 | -0.83 | 0.29 | -0.11 | 1.538 | 0.772 | 59.48 | 12.5 |
| 7.7 | 2.15 | 2.58 | 1.88 | -0.07 | -0.34 | 0.00 | 1.91 | 3.46 | 1.43 | -0.59 | 0.23 | -0.15 | 1.638 | 0.692 | 54.03 | 11.7 |
| 7.8 | 2.74 | 1.84 | 1.95 | -0.18 | -0.32 | -0.04 | 2.12 | 2.71 | 2.39 | -0.45 | -0.24 | -0.08 | 1.647 | 0.731 | 57.77 | 12.7 |
| 7.9 | 1.46 | 2.25 | 1.48 | 0.04 | -0.50 | -0.09 | 2.08 | 2.17 | 1.83 | -0.57 | -0.05 | -0.05 | 1.482 | 0.684 | 54.74 | 10.9 |
| 8.0 | 1.41 | 2.25 | 1.41 | 0.23 | -0.47 | -0.01 | 2.10 | 2.55 | 2.00 | -0.55 | -0.22 | -0.09 | 1.496 | 0.741 | 60.06 | 12.0 |
| 8.1 | 1.30 | 1.99 | 1.46 | 0.37 | -0.41 | -0.04 | 1.50 | 2.04 | 2.03 | -0.22 | -0.39 | -0.01 | 1.419 | 0.654 | 53.72 | 9.9 |
| 8.2 | 1.68 | 2.47 | 1.62 | 0.29 | -0.26 | -0.09 | 1.37 | 1.93 | 2.05 | -0.07 | -0.50 | -0.08 | 1.508 | 0.592 | 49.17 | 9.3 |
| 8.3 | 1.80 | 2.59 | 1.00 | 0.25 | 0.13 | -0.01 | 1.04 | 1.89 | 1.85 | -0.02 | -0.48 | -0.16 | 1.449 | 0.550 | 46.24 | 8.9 |
| 8.4 | 2.30 | 2.75 | 1.25 | 0.11 | 0.12 | -0.02 | 1.13 | 2.48 | 1.42 | -0.09 | -0.18 | -0.10 | 1.547 | 0.542 | 46.13 | 9.1 |
| 8.5 | 2.53 | 2.94 | 1.62 | 0.06 | -0.01 | -0.02 | 1.34 | 2.32 | 1.29 | -0.05 | -0.26 | -0.12 | 1.620 | 0.509 | 43.88 | 9.0 |
| 8.6 | 2.59 | 2.43 | 1.86 | 0.14 | 0.04 | 0.01 | 1.46 | 2.67 | 1.28 | 0.01 | -0.26 | -0.08 | 1.614 | 0.558 | 48.66 | 9.7 |
| 8.7 | 2.60 | 2.27 | 2.13 | 0.05 | 0.07 | -0.01 | 1.54 | 2.13 | 1.26 | 0.05 | -0.18 | -0.10 | 1.611 | 0.510 | 44.98 | 9.0 |
| 8.8 | 2.67 | 2.40 | 2.32 | 0.00 | 0.11 | 0.01 | 1.57 | 2.12 | 1.61 | -0.11 | -0.25 | -0.15 | 1.658 | 0.533 | 47.50 | 9.9 |
| 8.9 | 2.17 | 2.62 | 2.24 | 0.05 | 0.20 | 0.06 | 1.94 | 2.27 | 1.57 | -0.05 | -0.18 | -0.09 | 1.640 | 0.588 | 53.01 | 10.4 |
| 9.0 | 2.45 | 2.34 | 2.20 | 0.15 | 0.13 | 0.13 | 1.31 | 2.41 | 1.79 | -0.10 | -0.12 | -0.09 | 1.628 | 0.564 | 51.47 | 10.0 |
| 9.1 | 2.80 | 2.50 | 2.30 | 0.24 | 0.16 | 0.08 | 1.37 | 2.95 | 1.32 | 0.22 | -0.06 | -0.03 | 1.686 | 0.557 | 51.40 | 10.5 |
| 9.2 | 2.98 | 2.08 | 2.59 | 0.20 | 0.15 | 0.09 | 1.28 | 1.73 | 1.43 | 0.07 | 0.00 | 0.00 | 1.658 | 0.447 | 41.72 | 8.9 |
| 9.3 | 3.43 | 1.84 | 2.93 | -0.05 | 0.26 | 0.19 | 1.43 | 2.02 | 1.46 | 0.35 | 0.04 | 0.03 | 1.721 | 0.476 | 44.82 | 10.4 |
| 9.4 | 3.59 | 2.27 | 3.00 | -0.30 | 0.09 | 0.05 | 1.79 | 1.19 | 1.79 | 0.03 | 0.21 | 0.16 | 1.776 | 0.447 | 42.63 | 10.1 |
| 9.5 | 3.69 | 2.70 | 2.99 | -0.20 | -0.01 | 0.00 | 2.54 | 1.51 | 2.07 | 0.00 | 0.26 | 0.10 | 1.853 | 0.551 | 53.05 | 12.1 |
| 9.6 | 3.40 | 2.69 | 3.08 | -0.16 | -0.10 | -0.05 | 2.99 | 1.57 | 2.17 | -0.25 | 0.24 | 0.11 | 1.851 | 0.606 | 58.98 | 12.8 |
| 9.7 | 2.77 | 2.87 | 2.85 | 0.01 | -0.35 | -0.17 | 3.05 | 1.62 | 2.35 | -0.03 | 0.26 | 0.08 | 1.804 | 0.649 | 63.81 | 13.1 |
| 9.8 | 1.92 | 2.99 | 2.84 | -0.06 | -0.37 | -0.15 | 2.82 | 1.77 | 2.65 | 0.09 | 0.00 | 0.02 | 1.749 | 0.690 | 68.51 | 13.4 |
| 9.9 | 2.28 | 2.91 | 2.42 | -0.18 | -0.32 | -0.03 | 2.08 | 1.77 | 2.15 | -0.05 | -0.07 | -0.07 | 1.698 | 0.589 | 59.10 | 11.1 |
| 10.0 | 2.65 | 2.89 | 2.66 | -0.02 | -0.17 | -0.02 | 2.19 | 1.67 | 2.27 | -0.08 | -0.14 | -0.10 | 1.753 | 0.583 | 59.06 | 11.5 |
| 10.1 | 2.48 | 3.03 | 2.62 | -0.10 | -0.22 | -0.03 | 2.37 | 1.32 | 1.88 | 0.15 | 0.03 | 0.16 | 1.732 | 0.536 | 54.84 | 10.9 |
| 10.2 | 2.58 | 3.50 | 3.04 | -0.25 | -0.33 | -0.19 | 2.25 | 1.23 | 2.01 | 0.12 | 0.02 | 0.04 | 1.814 | 0.503 | 52.05 | 11.7 |
| 10.3 | 2.83 | 4.05 | 3.39 | -0.27 | -0.42 | -0.14 | 2.31 | 1.31 | 2.01 | -0.01 | 0.03 | -0.01 | 1.915 | 0.491 | 51.22 | 12.8 |
| 10.4 | 2.72 | 4.56 | 3.94 | -0.45 | -0.73 | -0.05 | 2.22 | 1.25 | 1.84 | 0.10 | -0.04 | -0.09 | 1.985 | 0.446 | 46.99 | 13.4 |
| 10.5 | 2.90 | 5.75 | 4.41 | -0.56 | -0.68 | -0.17 | 2.65 | 1.62 | 3.54 | -0.01 | -0.77 | 0.09 | 2.171 | 0.599 | 63.79 | 17.1 |
| 10.6 | 2.67 | 6.42 | 2.63 | -0.86 | 0.10 | -0.02 | 2.21 | 3.05 | 3.07 | 0.00 | -0.31 | -0.51 | 2.085 | 0.666 | 71.57 | 16.7 |
| 10.7 | 3.35 | 8.44 | 4.46 | -1.44 | -0.81 | -0.35 | 2.41 | 6.33 | 2.58 | -1.16 | -0.18 | -0.07 | 2.452 | 0.769 | 83.44 | 20.1 |
| 10.8 | 3.80 | 5.10 | 6.41 | -0.55 | -1.45 | -0.12 | 3.20 | 8.43 | 4.94 | -1.79 | -1.22 | -0.17 | 2.513 | 1.099 | 120.35 | 24.6 |
| 10.9 | 3.01 | 1.34 | 2.75 | 0.95 | 0.09 | -0.74 | 3.94 | 7.64 | 8.11 | -1.36 | -2.27 | -0.53 | 2.161 | 1.518 | 167.68 | 28.8 |
| 11.0 | 1.43 | -2.82 | -1.70 | 1.36 | 2.11 | 0.95 | 3.76 | 4.84 | 6.51 | -0.15 | -1.55 | -0.98 | 1.434 | 1.756 | 195.83 | 37.5 |
| 11.1 | 1.51 | -1.09 | -0.60 | 1.11 | 1.46 | 0.49 | 3.04 | 4.78 | 3.46 | -0.34 | 0.01 | -0.44 | 1.361 | 1.382 | 155.49 | 30.5 |
| 11.2 | 2.37 | -0.02 | 1.06 | 0.80 | 0.87 | 0.30 | 2.79 | 2.21 | 2.53 | 0.32 | 0.25 | 0.07 | 1.395 | 0.900 | 102.18 | 18.7 |
| 11.3 | 2.33 | 0.75 | 1.16 | 0.44 | 0.50 | 0.19 | 3.17 | 2.27 | 2.90 | 0.32 | 0.24 | 0.06 | 1.505 | 0.924 | 105.84 | 16.5 |
| 11.4 | 1.88 | 1.12 | 1.25 | 0.29 | 0.52 | 0.14 | 3.20 | 2.22 | 2.82 | 0.30 | 0.26 | 0.06 | 1.501 | 0.915 | 105.68 | 15.7 |
| 11.5 | 1.67 | 1.52 | 1.30 | 0.04 | 0.28 | 0.07 | 3.17 | 2.35 | 2.79 | 0.21 | 0.20 | 0.00 | 1.524 | 0.908 | 105.86 | 15.3 |
| 11.6 | 1.81 | 1.75 | 1.64 | 0.05 | 0.38 | 0.15 | 2.92 | 2.58 | 2.68 | 0.05 | 0.10 | 0.01 | 1.577 | 0.865 | 101.69 | 14.8 |
| 11.7 | 1.61 | 1.76 | 1.71 | 0.06 | 0.19 | 0.05 | 2.89 | 2.54 | 2.61 | -0.04 | 0.26 | 0.09 | 1.559 | 0.860 | 101.93 | 14.4 |
| 11.8 | 1.90 | 2.01 | 2.25 | 0.07 | 0.15 | 0.09 | 2.48 | 2.42 | 2.72 | 0.00 | 0.17 | 0.01 | 1.631 | 0.779 | 93.22 | 13.4 |
| 11.9 | 2.09 | 2.11 | 2.27 | 0.03 | 0.16 | 0.04 | 2.72 | 2.83 | 3.31 | 0.01 | 0.20 | 0.00 | 1.705 | 0.867 | 104.56 | 15.4 |
| 12.0 | 2.28 | 2.32 | 2.24 | -0.03 | 0.17 | 0.14 | 2.97 | 3.05 | 3.65 | -0.05 | 0.20 | 0.05 | 1.764 | 0.914 | 111.14 | 16.7 |
| 12.1 | 1.91 | 2.16 | 1.91 | -0.04 | 0.07 | -0.03 | 3.09 | 3.45 | 3.86 | -0.16 | 0.19 | 0.05 | 1.731 | 1.001 | 122.79 | 18.1 |
| 12.2 | 1.87 | 1.60 | 1.66 | 0.04 | 0.03 | 0.07 | 3.22 | 3.46 | 4.23 | -0.22 | 0.27 | -0.05 | 1.692 | 1.075 | 132.89 | 19.4 |
| 12.3 | 1.60 | 1.42 | 0.82 | 0.08 | -0.04 | 0.07 | 3.14 | 3.23 | 4.36 | -0.21 | 0.28 | -0.07 | 1.594 | 1.123 | 139.98 | 20.1 |
| 12.4 | 1.93 | 1.64 | 0.65 | 0.21 | -0.18 | 0.22 | 3.10 | 3.34 | 3.91 | -0.24 | 0.26 | 0.07 | 1.602 | 1.077 | 135.32 | 19.6 |
| 12.5 | 1.71 | 1.60 | 0.52 | 0.19 | -0.35 | 0.09 | 3.36 | 3.29 | 3.49 | -0.13 | 0.18 | 0.18 | 1.564 | 1.081 | 136.92 | 19.7 |
| 12.6 | 1.36 | 1.19 | 0.66 | 0.18 | -0.36 | 0.05 | 2.96 | 3.32 | 3.15 | -0.13 | -0.07 | 0.03 | 1.482 | 1.061 | 135.52 | 19.0 |
| 13.0 | 1.44 | 0.97 | 0.80 | 0.23 | -0.15 | -0.12 | 3.47 | 3.01 | 3.36 | -0.11 | -0.30 | 0.16 | 1.504 | 1.090 | 143.68 | 19.4 |
| 13.5 | 1.35 | 0.81 | 0.57 | 0.30 | 0.04 | 0.01 | 2.93 | 3.03 | 2.75 | 0.08 | -0.22 | 0.01 | 1.406 | 1.033 | 141.33 | 18.2 |
| 14.0 | 1.29 | 0.50 | 0.69 | 0.25 | 0.30 | 0.06 | 3.37 | 3.00 | 2.91 | 0.13 | 0.06 | -0.07 | 1.419 | 1.090 | 154.60 | 19.7 |
| 14.5 | 0.50 | 0.20 | -0.04 | -0.02 | -0.03 | -0.13 | 3.72 | 2.79 | 3.27 | 0.35 | 0.01 | -0.11 | 1.321 | 1.233 | 181.27 | 23.6 |
| 15.0 | 0.28 | 0.29 | 0.13 | -0.01 | 0.11 | 0.14 | 2.96 | 2.54 | 2.62 | 0.17 | -0.12 | 0.00 | 1.215 | 1.114 | 169.36 | 20.9 |
| 15.5 | -0.13 | 0.15 | -0.14 | -0.08 | 0.19 | -0.04 | 3.18 | 2.41 | 2.61 | 0.24 | 0.00 | -0.02 | 1.160 | 1.178 | 185.00 | 23.2 |
| 16.0 | -0.29 | 0.03 | -0.36 | -0.06 | 0.17 | 0.02 | 2.73 | 2.30 | 2.48 | 0.18 | 0.04 | 0.06 | 1.073 | 1.165 | 188.97 | 24.1 |
| 16.5 | -0.22 | 0.07 | -0.42 | -0.05 | 0.21 | 0.01 | 2.51 | 2.21 | 2.19 | 0.04 | 0.19 | 0.03 | 1.029 | 1.119 | 187.22 | 23.7 |
| 17.0 | -0.46 | -0.23 | -0.55 | 0.06 | 0.06 | 0.06 | 2.25 | 1.95 | 2.01 | 0.03 | 0.06 | 0.00 | 0.922 | 1.123 | 193.57 | 25.6 |
| 17.5 | -0.56 | -0.22 | -0.58 | -0.12 | 0.04 | 0.05 | 2.14 | 1.65 | 1.74 | 0.11 | 0.05 | 0.05 | 0.849 | 1.084 | 192.35 | 26.1 |
| 18.0 | -0.71 | -0.15 | -0.57 | -0.05 | 0.06 | 0.01 | 1.74 | 1.57 | 1.51 | 0.04 | 0.10 | 0.07 | 0.775 | 1.037 | 189.19 | 26.8 |
| 18.5 | -0.62 | -0.06 | -0.46 | 0.00 | 0.06 | 0.00 | 1.61 | 1.47 | 1.51 | 0.03 | 0.09 | 0.02 | 0.773 | 0.988 | 185.22 | 25.0 |
| 19.0 | -0.66 | -0.09 | -0.65 | -0.08 | 0.00 | 0.01 | 1.34 | 1.36 | 1.21 | 0.07 | 0.09 | 0.04 | 0.677 | 0.961 | 185.02 | 27.9 |
| 19.5 | -0.60 | -0.12 | -0.52 | -0.12 | 0.02 | -0.04 | 1.14 | 1.31 | 1.03 | -0.02 | 0.08 | 0.06 | 0.640 | 0.909 | 179.62 | 27.9 |
| 20.0 | -0.50 | -0.09 | -0.38 | -0.10 | -0.02 | -0.02 | 0.96 | 1.20 | 0.85 | -0.01 | 0.07 | 0.03 | 0.605 | 0.830 | 168.30 | 26.9 |
| 20.5 | -0.40 | -0.09 | -0.35 | -0.05 | -0.01 | 0.00 | 0.89 | 1.08 | 0.84 | -0.03 | 0.05 | 0.02 | 0.592 | 0.792 | 164.61 | 25.9 |
| 21.0 | -0.35 | -0.12 | -0.34 | -0.02 | 0.00 | -0.04 | 0.77 | 1.05 | 0.75 | -0.02 | 0.06 | 0.02 | 0.562 | 0.764 | 162.63 | 26.6 |
| 21.5 | -0.27 | -0.13 | -0.25 | -0.03 | -0.03 | -0.04 | 0.71 | 0.99 | 0.65 | 0.00 | 0.06 | 0.00 | 0.547 | 0.718 | 156.39 | 25.6 |
| 22.0 | -0.25 | -0.15 | -0.21 | -0.03 | -0.04 | -0.01 | 0.63 | 0.94 | 0.57 | -0.04 | 0.03 | 0.01 | 0.519 | 0.686 | 152.96 | 26.3 |
| 22.5 | -0.20 | -0.09 | -0.14 | 0.00 | -0.03 | -0.01 | 0.56 | 0.86 | 0.52 | -0.02 | 0.01 | -0.02 | 0.509 | 0.636 | 144.99 | 25.0 |
| 23.0 | -0.15 | -0.13 | -0.10 | -0.02 | -0.04 | 0.00 | 0.51 | 0.73 | 0.43 | -0.02 | 0.01 | 0.00 | 0.471 | 0.590 | 137.62 | 25.6 |
| 23.5 | -0.09 | -0.11 | -0.03 | 0.00 | -0.02 | 0.01 | 0.42 | 0.64 | 0.40 | -0.03 | 0.00 | 0.01 | 0.455 | 0.533 | 126.84 | 24.6 |
| 24.0 | -0.04 | -0.08 | -0.01 | 0.00 | -0.01 | -0.01 | 0.40 | 0.53 | 0.37 | -0.01 | -0.01 | 0.02 | 0.444 | 0.491 | 119.54 | 23.7 |
| 24.5 | 0.00 | -0.04 | 0.02 | -0.01 | -0.01 | -0.02 | 0.37 | 0.52 | 0.35 | 0.00 | 0.01 | 0.00 | 0.449 | 0.457 | 113.47 | 22.3 |
| 25.0 | 0.04 | -0.02 | 0.08 | -0.01 | 0.00 | -0.02 | 0.35 | 0.45 | 0.33 | -0.01 | 0.00 | 0.00 | 0.453 | 0.413 | 104.70 | 20.5 |

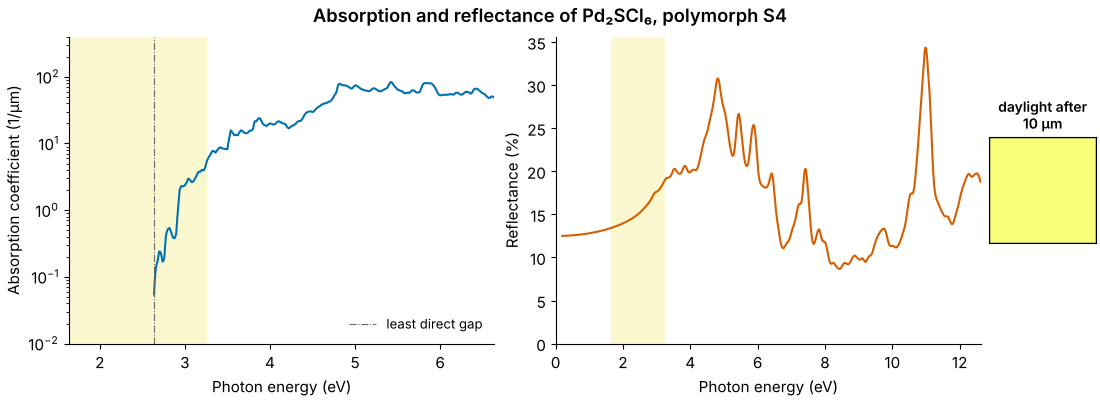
The absorption coefficient of the mean permittivity (left), and the reflectance face on as a mean over polarisations, smoothed by 0.05 eV (middle), moved up by 1.33 eV to HSE06's gap. Yellow marks the visible range. The square is the colour of daylight after 10 µm of the crystal, with no loss to reflection.

Daylight that has passed 10 µm of the crystal has the CIELAB coordinates L* 99, a* -24, b* 65, which is yellow-green. With no shift it has L* 0, a* 0, b* 0, which is black. Daylight and the eye are the CIE's standards, D65 and the observer of 1931.

These are the most prominent peaks of the mean ε₂ between bands below 13 eV, after smoothing by 0.1 eV. The shares are those of the transitions within 0.25 eV of each, by the shells on which they start and end.

| Energy (eV) | ε₂ | Largest shares |
| --- | --- | --- |
| 4.86 | 6.89 | Cl p → Pd d 23%, Pd d → Pd d 19% and Pd d → Cl p 18% |
| 7.34 | 2.75 | Cl p → Pd d 25%, Cl p → Cl p 17% and Pd d → Cl p 13% |
| 9.72 | 2.31 | Pd d → Cl p 15%, Cl p → Cl p 12% and Pd d → Pd s 10% |
| 10.90 | 6.01 | Cl p → Cl p 20%, Cl p → S p 11% and Pd d → Cl p 10% |

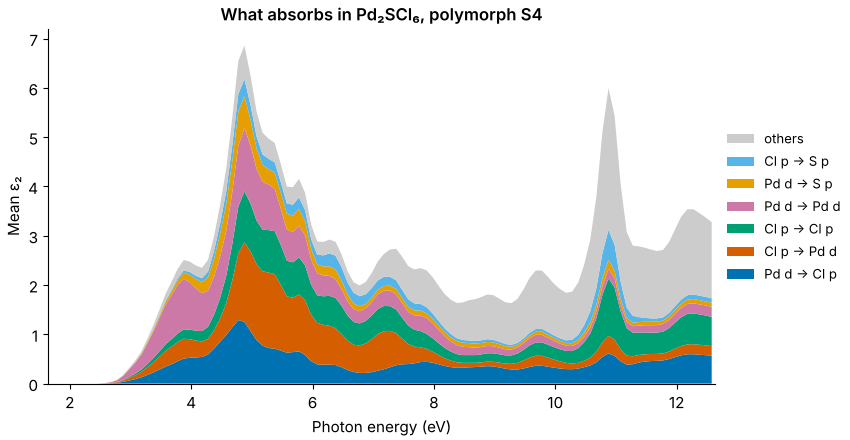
The mean ε₂, moved up by 1.33 eV to HSE06's gap, smoothed by 0.1 eV and split by the shells on which its transitions start and end. The shares are those at the coarser mesh's points, by the states' weights in the atoms' spheres.

#### Energy loss and films

A fast electron loses energy in proportion to −Im(1/ε), which peaks at a plasmon, where ε₁ passes through zero. A peak at which ε₁ stays far from zero comes from transitions between bands, and the main plasmon can lie above the range shown. Local fields, which are left out, move such peaks, and transitions above 30 eV count here only by their static part. The curve is highest near the end of its range, and isn't reliable there, since local fields can damp such a rise strongly and the calculated bands are running out.

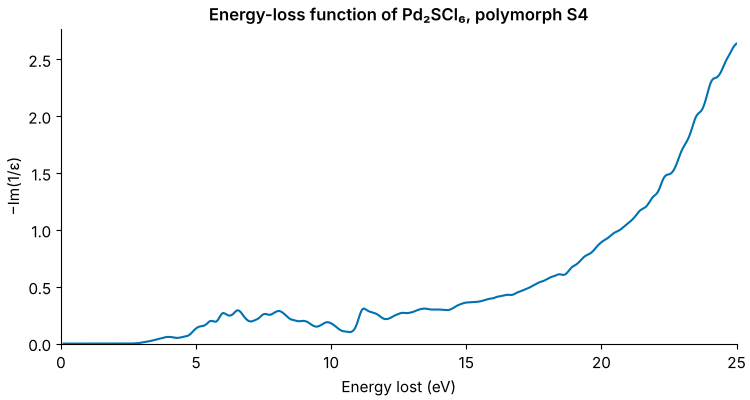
The loss function of the mean permittivity, as fast electrons would see it at small angles, moved up by 1.33 eV to HSE06's gap, smoothed by 0.1 eV.

A free-standing film of thickness d passes the share |(1 − r²) e^(iδ) / (1 − r² e^(2iδ))|² of the light, with r = (√ε − 1)/(√ε + 1) and δ = 2π √ε d/λ. The table gives it in %, for the mean permittivity.

| Wavelength (nm) | 50 nm | 200 nm | 1000 nm |
| --- | --- | --- | --- |
| 193 | 3.6 | 0.0 | 0.0 |
| 248 | 1.8 | 0.0 | 0.0 |
| 355 | 42.6 | 13.3 | 0.0 |
| 405 | 46.8 | 31.9 | 4.0 |
| 486 | 53.6 | 91.4 | 53.7 |
| 589 | 60.1 | 56.3 | 56.4 |
| 656 | 64.1 | 64.0 | 64.2 |
| 1064 | 80.8 | 80.8 | 100.0 |
| 1550 | 89.6 | 60.3 | 72.0 |
| 2500 | 95.7 | 66.6 | 68.2 |

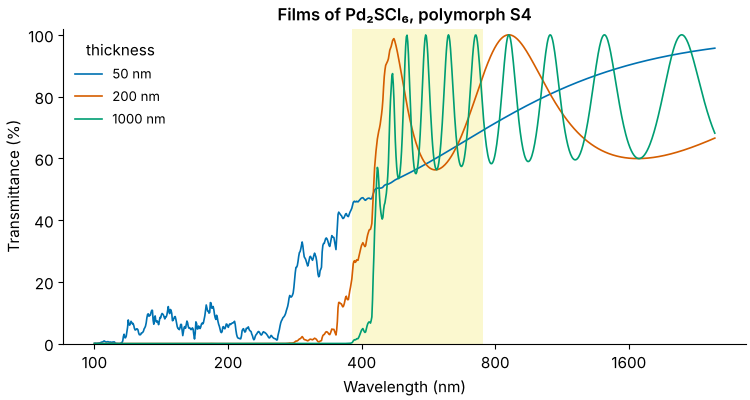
The transmittance of free-standing films of fine grains, with their interference fringes, moved up by 1.33 eV to HSE06's gap. Yellow marks the visible range.

#### Refractive index

Under the gap the principal indices are the roots of the tensor's eigenvalues, and the birefringence is the greatest less the least. The lattice's part, which lowers the index in the infrared, is left out.

| Wavelength (nm) | Least | Middle | Greatest | Mean | Birefringence |
| --- | --- | --- | --- | --- | --- |
| 589 | 1.992 | 2.222 | 2.410 | 2.208 | 0.418 |
| 656 | 1.975 | 2.195 | 2.373 | 2.181 | 0.398 |
| 1064 | 1.938 | 2.136 | 2.295 | 2.123 | 0.357 |
| 1550 | 1.928 | 2.120 | 2.273 | 2.107 | 0.346 |
| 2500 | 1.922 | 2.112 | 2.262 | 2.099 | 0.340 |
| 5000 | 1.920 | 2.108 | 2.257 | 2.095 | 0.337 |

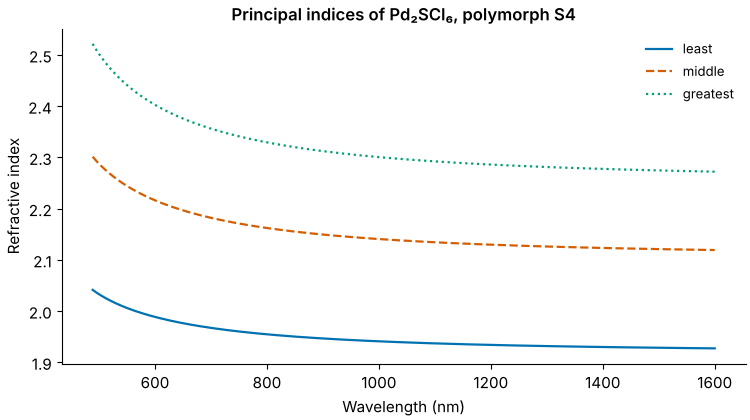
The three principal refractive indices where the crystal doesn't absorb by direct transitions, moved up by 1.33 eV to HSE06's gap. The lattice's part is left out.

Up to 1.98 eV the mean permittivity fits Sellmeier's form n² = 2.6873 + 1.7148 λ²/(λ² − 0.07831), with λ in µm, and misses by 1.5e-04 as a root mean square. From it come the group index, n − λ dn/dλ, and the dispersion of the group velocity, λ³/(2πc²) d²n/dλ². The lattice's part, which turns the dispersion negative in the infrared, is left out.

| Wavelength (nm) | Index | Group index | Dispersion (fs²/mm) |
| --- | --- | --- | --- |
| 656 | 2.187 | 2.400 | 939 |
| 1064 | 2.128 | 2.193 | 396 |
| 1550 | 2.112 | 2.140 | 242 |
| 2500 | 2.103 | 2.114 | 141 |

#### Excitons

The gap is indirect, so this is the exciton between the two band edges, and not the one that light makes directly. The band structure's run gave the edges' curvatures along x, y and z, as inverse masses in units of the free electron's: 0.252, 0.441, 0.189 for holes and -0.157, 0.378, 0.546 for electrons. Their means are 0.294 and 0.256, so the reduced mass is μ = 1/(0.294 + 0.256) = 1.819. With the electronic permittivity ε = 4.40, the hydrogen model binds an exciton by 13.606 eV × μ/ε² = 1277 meV, at a radius of 0.529 Å × ε/μ = 1.3 Å. That radius is under 8 Å, the least at which the model is trusted here, so the number only says that the exciton is tightly bound.

#### As a solar absorber

A film of thickness d with a mirror behind it absorbs the share 1 − exp(−2αd) of each energy in the standard spectrum AM1.5G (ASTM G173, 1000 W/m²), which gives its short-circuit current J. Its dark current is taken as the emission of a perfect absorber with its gap of 2.5654 eV, without spin–orbit coupling, at 300 K: J₀ = 2πq (kT)³ (x² + 2x + 2) exp(−x)/(h³c²) = 2.20e-37 mA/cm², with q the electron's charge and x the gap over kT. So a weak edge lowers the current, and isn't allowed to raise the open-circuit voltage, V = kT ln(J/J₀ + 1)/q. The efficiency is the greatest power on the diode's curve, J × V × the fill factor, over the sunlight's. All the sunlight above the gap would give 5.4 mA/cm² and 11.3%, which is Shockley and Queisser's limit. Defects, reflection and transport are left out.

| Thickness (nm) | J (mA/cm²) | Share of the light above the gap (%) | V (V) | Fill factor | Efficiency (%) |
| --- | --- | --- | --- | --- | --- |
| 50 | 1.01 | 19 | 2.182 | 0.936 | 2.1 |
| 100 | 1.52 | 28 | 2.193 | 0.936 | 3.1 |
| 200 | 2.09 | 38 | 2.201 | 0.937 | 4.3 |
| 500 | 2.82 | 52 | 2.209 | 0.937 | 5.8 |
| 1000 | 3.32 | 61 | 2.213 | 0.937 | 6.9 |
| 2000 | 3.84 | 71 | 2.217 | 0.937 | 8.0 |
| 5000 | 4.38 | 80 | 2.220 | 0.937 | 9.1 |

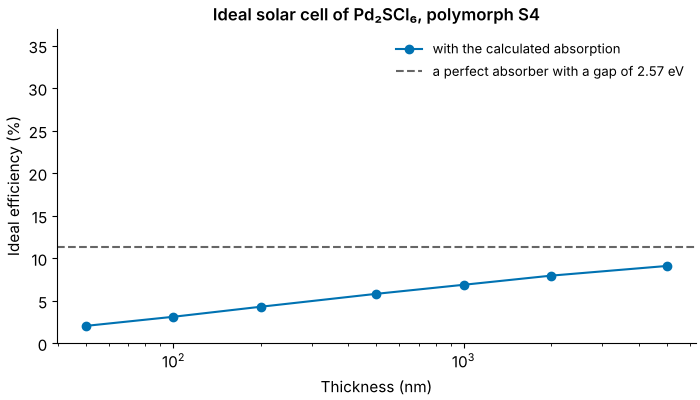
An ideal solar cell's efficiency against the film's thickness, with two passes of the light and a perfect absorber's dark current.

#### Error bars

Each value was found again from the coarser mesh's spectrum, and with the gap raised by its own error bar. Its error bar is the root of the sum of the two changes' squares. That covers the sampling of the Brillouin zone alone. The last column has each value with r²SCAN+rVV10's own gap, and so shows how much it hangs on the functional. Neither covers excitons, local fields or the lattice's motion.

|  | Finer mesh | Coarser mesh | Gap raised by its error bar | ± | With no shift |
| --- | --- | --- | --- | --- | --- |
| Mean electronic permittivity after the shift | 4.402 | 4.400 | 4.400 | 0.003 | 5.271 |
| Least principal permittivity | 3.683 | 3.682 | 3.681 | 0.002 | 4.246 |
| Greatest principal permittivity | 5.086 | 5.089 | 5.084 | 0.003 | 6.257 |
| Mean index at 589 nm | 2.2079 | 2.2070 | 2.2071 | 0.0013 | – |
| Birefringence at 589 nm without local fields | 0.4180 | 0.4184 | 0.4175 | 0.0006 | – |
| Energy at which absorption first reaches 1 per µm (eV) | 2.918 | 2.926 | 2.923 | 0.009 | 1.609 |
| Absorption 0.5 eV above the least direct gap (1/µm) | 3.31 | 2.59 | 3.31 | 0.72 | 1.85 |
| Absorption 1 eV above the least direct gap (1/µm) | 14.45 | 12.87 | 14.28 | 1.59 | 8.88 |
| Ideal solar efficiency of a 500 nm film (%) | 5.83 | 5.79 | 5.77 | 0.06 | 21.62 |
| Ideal solar efficiency of a 2 µm film (%) | 7.96 | 7.86 | 7.88 | 0.13 | 26.21 |
| Solar limit of a perfect absorber with the same gap (%) | 11.34 | 11.34 | 11.26 | 0.08 | 33.12 |
| Reflectance at 589 nm (%) | 14.16 | 14.14 | 14.14 | 0.02 | 20.19 |

The error bar of HSE06's gaps is the 0.0042 eV between its two meshes, and covers the mesh alone.

#### Limits

The least gap is 0.07 eV under the least direct one, and absorption between the two, which needs a phonon, is left out.

The shift rests on HSE06. Another hybrid can give another gap, which the error bars don't cover.

The exciton's radius is too small for the hydrogen model, so its binding is only a rough size.

Local fields differ between the axes, so they can change the birefringence by far more than its error bar here. A self-consistent response to a field includes them, and this spectrum doesn't.



Further known sources of error: the limited number of empty bands.

## Carrier masses of Pd2SCl6 (S4)

The bands are VASP's, in r²SCAN, with a Hubbard U where the polymorph has one.

The values are those of state S4, which stands for the polymorph.

### The bands

The cell, in Å, is the one relaxed in r²SCAN+rVV10, with 18 atoms. Tensors below are in its Cartesian frame, directions in square brackets are the nearest short multiples of its vectors, within 8°, and k-points are fractions of its reciprocal vectors.

```
    6.5115     0.0589    -0.0142
   -1.5992     6.8945    -0.0175
   -0.7302    -3.6166     9.9145
```

The density was found in r²SCAN without spin–orbit coupling, in VASP, with plane waves to 500 eV on a 4×4×3 mesh. rVV10, which serves the forces, is left out.

VASP printed these iterations, with the energy, its change and the residuals:

```
       N       E                     dE             d eps       ncg     rms          rms(c)
DAV:   1    -0.183637186169E+03   -0.18364E+03   -0.33427E+00  5456   0.947E+00    0.284E+00
DAV:   2    -0.183649418515E+03   -0.12232E-01   -0.24770E-01  9440   0.331E+00    0.215E+00
DAV:   3    -0.183650953470E+03   -0.15350E-02   -0.22921E-02  8568   0.151E+00    0.104E+00
DAV:   4    -0.183651295567E+03   -0.34210E-03   -0.10598E-02  9008   0.110E+00    0.181E-01
DAV:   5    -0.183651246381E+03    0.49186E-04   -0.15312E-03  8320   0.368E-01    0.908E-02
DAV:   6    -0.183651218919E+03    0.27462E-04   -0.22127E-04  6232   0.142E-01    0.406E-02
DAV:   7    -0.183651226056E+03   -0.71370E-05   -0.85755E-05  4192   0.598E-02    0.176E-02
DAV:   8    -0.183651227615E+03   -0.15591E-05   -0.23897E-05  3328   0.481E-02
   1 F= -.18365123E+03 E0= -.18365123E+03  d E =-.171587E-18
```

Transport needs the bands' slopes within a few kT of each edge, which a uniform mesh smooths over where a valley is narrow. So the levels were found on an 8×6×4 mesh, and its spacing was then halved, up to three times, wherever a band bends sharply near an edge. That gave 361 distinct k-points, 100 of them on the uniform mesh. 13 valence and 4 conduction bands come within 1.2 eV of the edges, and BoltzTraP2 fitted each by a Fourier series that reaches 93 Å in real space. The density, the levels and the fit took 1990 s on 16 CPUs (AMD EPYC).

These are the levels in eV that VASP returned at the 160 k-points that come nearest to either edge, with the nearest first. V1 is the highest valence level and C1 the lowest conduction level.

| k | V3 | V2 | V1 | C1 | C2 | C3 |
| --- | --- | --- | --- | --- | --- | --- |
| (0, 0, 0.5) | 1.5269 | 1.5767 | 1.8309 | 3.4071 | 3.6457 | 3.6630 |
| (0.438, 0, 0) | 1.3142 | 1.4304 | 1.6800 | 3.0780 | 3.1706 | 3.2913 |
| (0.5, 0, 0) | 1.2577 | 1.4296 | 1.6755 | 3.0789 | 3.1365 | 3.2831 |
| (0.438, 0, 0.125) | 1.3434 | 1.4336 | 1.6823 | 3.0799 | 3.1693 | 3.3043 |
| (0.438, 0.083, 0) | 1.3340 | 1.4250 | 1.6821 | 3.0805 | 3.1609 | 3.3037 |
| (0.438, −0.083, 0.125) | 1.3410 | 1.4288 | 1.6903 | 3.0835 | 3.1814 | 3.3022 |
| (0, 0.5, 0.5) | 1.5177 | 1.5511 | 1.8217 | 3.4216 | 3.6598 | 3.6925 |
| (0.438, 0.083, 0.125) | 1.3562 | 1.4346 | 1.6881 | 3.0864 | 3.1622 | 3.3127 |
| (0.438, −0.083, 0.25) | 1.3782 | 1.4306 | 1.6986 | 3.0868 | 3.1789 | 3.3259 |
| (0.438, 0.083, −0.125) | 1.3300 | 1.4172 | 1.6850 | 3.0871 | 3.1653 | 3.3046 |
| (0.125, 0.5, 0.25) | 1.4927 | 1.5285 | 1.8201 | 3.3563 | 3.5732 | 3.6420 |
| (0, 0.5, 0) | 1.5233 | 1.5561 | 1.8200 | 3.4248 | 3.6629 | 3.6932 |
| (0, 0.5, 0.25) | 1.5208 | 1.5538 | 1.8197 | 3.4234 | 3.6579 | 3.6899 |
| (0.438, −0.333, −0.375) | 1.3720 | 1.4374 | 1.7677 | 3.0879 | 3.1857 | 3.3972 |
| (0.438, 0, 0.25) | 1.3791 | 1.4411 | 1.6925 | 3.0880 | 3.1699 | 3.3175 |
| (0.438, −0.083, 0) | 1.3050 | 1.4326 | 1.6912 | 3.0881 | 3.1835 | 3.2911 |
| (0.438, −0.417, −0.375) | 1.3595 | 1.4351 | 1.7704 | 3.0882 | 3.1890 | 3.4480 |
| (0.5, 0.083, 0) | 1.2786 | 1.4280 | 1.6827 | 3.0887 | 3.1351 | 3.2884 |
| (0.438, −0.417, −0.25) | 1.3714 | 1.4152 | 1.7702 | 3.0892 | 3.1898 | 3.4146 |
| (0.438, −0.25, 0.5) | 1.3808 | 1.4449 | 1.7524 | 3.0893 | 3.1825 | 3.3787 |
| (0.438, −0.333, 0.5) | 1.3662 | 1.4424 | 1.7617 | 3.0898 | 3.1868 | 3.4268 |
| (0.438, −0.167, 0.375) | 1.3925 | 1.4351 | 1.7259 | 3.0901 | 3.1819 | 3.3562 |
| (0.5, 0.083, −0.125) | 1.3098 | 1.4220 | 1.6831 | 3.0901 | 3.1350 | 3.2956 |
| (0.438, 0, −0.125) | 1.3135 | 1.4296 | 1.6866 | 3.0904 | 3.1747 | 3.2941 |
| (0.438, 0.5, −0.25) | 1.3628 | 1.4142 | 1.7668 | 3.0904 | 3.1912 | 3.4538 |
| (0.5, 0, 0.125) | 1.2962 | 1.4310 | 1.6797 | 3.0904 | 3.1335 | 3.2905 |
| (0.438, −0.083, 0.375) | 1.3967 | 1.4458 | 1.7120 | 3.0909 | 3.1739 | 3.3283 |
| (0, 0, 0.25) | 1.5387 | 1.5814 | 1.8162 | 3.4000 | 3.5907 | 3.6716 |
| (0.438, −0.167, 0.25) | 1.3871 | 1.4164 | 1.7132 | 3.0914 | 3.1885 | 3.3437 |
| (0.438, −0.25, −0.375) | 1.3789 | 1.4462 | 1.7587 | 3.0915 | 3.1797 | 3.3531 |
| (0.438, −0.167, 0.5) | 1.3919 | 1.4522 | 1.7384 | 3.0918 | 3.1757 | 3.3390 |
| (0.125, 0, 0.5) | 1.5009 | 1.5481 | 1.8153 | 3.3476 | 3.5751 | 3.6146 |
| (0.438, 0.083, 0.25) | 1.3832 | 1.4467 | 1.7002 | 3.0922 | 3.1657 | 3.3121 |
| (0.438, 0.167, 0) | 1.3470 | 1.4177 | 1.6979 | 3.0922 | 3.1588 | 3.3226 |
| (0.438, 0.5, −0.375) | 1.3507 | 1.4336 | 1.7682 | 3.0922 | 3.1875 | 3.5011 |
| (0.438, −0.333, −0.25) | 1.3684 | 1.4259 | 1.7666 | 3.0923 | 3.1853 | 3.3744 |
| (0.438, −0.25, 0.375) | 1.3837 | 1.4311 | 1.7407 | 3.0926 | 3.1879 | 3.3941 |
| (0.438, 0.5, −0.125) | 1.3786 | 1.3864 | 1.7646 | 3.0931 | 3.1894 | 3.4142 |
| (0.438, −0.417, 0.5) | 1.3545 | 1.4429 | 1.7670 | 3.0932 | 3.1861 | 3.4819 |
| (0.125, 0.5, 0.5) | 1.4889 | 1.5348 | 1.8142 | 3.3569 | 3.6173 | 3.6384 |
| (0.438, 0.167, −0.125) | 1.3460 | 1.4034 | 1.6972 | 3.0935 | 3.1613 | 3.3255 |
| (0.438, 0, 0.375) | 1.3998 | 1.4546 | 1.7053 | 3.0936 | 3.1683 | 3.3075 |
| (0.438, 0.167, 0.125) | 1.3617 | 1.4326 | 1.7069 | 3.0941 | 3.1628 | 3.3229 |
| (0.375, 0.083, 0) | 1.3865 | 1.4238 | 1.6901 | 3.0943 | 3.2248 | 3.3368 |
| (0.438, −0.167, 0.125) | 1.3559 | 1.4209 | 1.7070 | 3.0945 | 3.1921 | 3.3186 |
| (0.438, 0.167, 0.25) | 1.3812 | 1.4465 | 1.7198 | 3.0949 | 3.1672 | 3.3099 |
| (0.438, 0.417, −0.125) | 1.3755 | 1.3820 | 1.7557 | 3.0949 | 3.1874 | 3.4174 |
| (0.438, 0.417, −0.25) | 1.3588 | 1.4099 | 1.7574 | 3.0953 | 3.1872 | 3.4616 |
| (0.438, −0.417, −0.125) | 1.3694 | 1.4013 | 1.7657 | 3.0954 | 3.1875 | 3.3943 |
| (0.375, 0.083, 0.125) | 1.4026 | 1.4329 | 1.6956 | 3.0955 | 3.2274 | 3.3506 |
| (0.438, 0.083, 0.375) | 1.3995 | 1.4569 | 1.7113 | 3.0955 | 3.1676 | 3.2949 |
| (0.438, −0.083, 0.5) | 1.3988 | 1.4595 | 1.7228 | 3.0955 | 3.1701 | 3.3086 |
| (0.375, 0, 0.125) | 1.3838 | 1.4369 | 1.6955 | 3.0957 | 3.2391 | 3.3349 |
| (0.438, 0.167, 0.375) | 1.3938 | 1.4519 | 1.7284 | 3.0962 | 3.1696 | 3.2955 |
| (0.438, 0.25, 0.25) | 1.3743 | 1.4407 | 1.7430 | 3.0962 | 3.1703 | 3.3159 |
| (0.438, −0.167, −0.375) | 1.3812 | 1.4565 | 1.7428 | 3.0966 | 3.1745 | 3.3189 |
| (0.438, 0.25, 0.125) | 1.3557 | 1.4273 | 1.7312 | 3.0967 | 3.1691 | 3.3334 |
| (0.438, 0.417, 0) | 1.3461 | 1.3982 | 1.7579 | 3.0968 | 3.1825 | 3.3835 |
| (0.438, −0.333, 0.375) | 1.3712 | 1.4350 | 1.7532 | 3.0969 | 3.1881 | 3.4455 |
| (0.438, 0.25, 0.375) | 1.3858 | 1.4439 | 1.7486 | 3.0972 | 3.1696 | 3.3143 |
| (0.438, 0.5, 0.5) | 1.3521 | 1.4423 | 1.7690 | 3.0973 | 3.1806 | 3.5049 |
| (0.438, 0.417, −0.375) | 1.3516 | 1.4280 | 1.7615 | 3.0974 | 3.1812 | 3.4811 |
| (0.438, 0.333, 0.125) | 1.3463 | 1.4207 | 1.7520 | 3.0975 | 3.1743 | 3.3463 |
| (0.438, 0.333, 0) | 1.3374 | 1.4012 | 1.7429 | 3.0977 | 3.1772 | 3.3685 |
| (0.438, −0.25, −0.25) | 1.3558 | 1.4426 | 1.7549 | 3.0977 | 3.1809 | 3.3411 |
| (0.375, 0.167, 0) | 1.4004 | 1.4139 | 1.7014 | 3.0980 | 3.2223 | 3.3594 |
| (0.438, 0, 0.5) | 1.4018 | 1.4605 | 1.7126 | 3.0980 | 3.1688 | 3.2898 |
| (0.438, 0.083, −0.25) | 1.3421 | 1.4178 | 1.6951 | 3.0982 | 3.1704 | 3.3123 |
| (0.438, 0.083, 0.5) | 1.3989 | 1.4532 | 1.7142 | 3.0985 | 3.1704 | 3.2869 |
| (0.438, 0.167, 0.5) | 1.3910 | 1.4412 | 1.7271 | 3.0985 | 3.1701 | 3.3040 |
| (0.438, 0.25, 0) | 1.3465 | 1.4097 | 1.7210 | 3.0985 | 3.1668 | 3.3461 |
| (0.438, 0.333, 0.25) | 1.3698 | 1.4352 | 1.7611 | 3.0985 | 3.1711 | 3.3357 |
| (0.375, 0, 0) | 1.3663 | 1.4321 | 1.6934 | 3.0987 | 3.2419 | 3.3175 |
| (0.438, −0.083, −0.125) | 1.3027 | 1.4391 | 1.7010 | 3.0987 | 3.1833 | 3.3000 |
| (0.438, 0.167, −0.25) | 1.3481 | 1.3980 | 1.7048 | 3.0988 | 3.1666 | 3.3370 |
| (0.438, −0.25, 0.25) | 1.3963 | 1.4069 | 1.7305 | 3.0988 | 3.1923 | 3.3814 |
| (0.438, 0.5, 0) | 1.3602 | 1.4018 | 1.7637 | 3.0989 | 3.1835 | 3.3918 |
| (0.375, 0, 0.25) | 1.4124 | 1.4428 | 1.7067 | 3.0990 | 3.2422 | 3.3563 |
| (0.438, 0.333, −0.125) | 1.3690 | 1.3829 | 1.7393 | 3.0991 | 3.1792 | 3.3928 |
| (0.375, 0.167, 0.125) | 1.4136 | 1.4251 | 1.7105 | 3.0992 | 3.2269 | 3.3645 |
| (0.438, 0.25, 0.5) | 1.3814 | 1.4329 | 1.7442 | 3.0993 | 3.1682 | 3.3392 |
| (0.438, 0.333, 0.375) | 1.3780 | 1.4404 | 1.7638 | 3.0996 | 3.1681 | 3.3507 |
| (0.125, −0.167, 0.5) | 1.5039 | 1.5472 | 1.8076 | 3.3504 | 3.5970 | 3.6428 |
| (0.375, 0.083, 0.25) | 1.4263 | 1.4414 | 1.7085 | 3.0999 | 3.2334 | 3.3573 |
| (0.438, 0.417, 0.125) | 1.3537 | 1.4195 | 1.7639 | 3.1000 | 3.1762 | 3.3653 |
| (0.438, 0.417, 0.5) | 1.3590 | 1.4388 | 1.7667 | 3.1000 | 3.1733 | 3.4439 |
| (0.438, −0.333, −0.125) | 1.3480 | 1.4212 | 1.7585 | 3.1000 | 3.1851 | 3.3715 |
| (0.438, −0.167, 0) | 1.3182 | 1.4317 | 1.7104 | 3.1001 | 3.1910 | 3.3156 |
| (0.438, 0.25, −0.125) | 1.3584 | 1.3911 | 1.7180 | 3.1002 | 3.1671 | 3.3561 |
| (0.438, 0.333, −0.25) | 1.3639 | 1.3983 | 1.7422 | 3.1003 | 3.1782 | 3.4184 |
| (0.125, 0.5, 0) | 1.4965 | 1.5299 | 1.8071 | 3.3558 | 3.5733 | 3.6735 |
| (0.438, 0.333, 0.5) | 1.3704 | 1.4337 | 1.7586 | 3.1004 | 3.1686 | 3.3872 |
| (0.438, −0.083, −0.375) | 1.3829 | 1.4592 | 1.7238 | 3.1004 | 3.1725 | 3.2968 |
| (0.438, 0.167, −0.375) | 1.3695 | 1.4174 | 1.7170 | 3.1006 | 3.1691 | 3.3294 |
| (0.438, 0.333, −0.375) | 1.3600 | 1.4183 | 1.7496 | 3.1007 | 3.1734 | 3.4203 |
| (0.375, −0.417, −0.375) | 1.3809 | 1.4166 | 1.7748 | 3.1008 | 3.2697 | 3.5004 |
| (0.438, 0, −0.25) | 1.3449 | 1.4363 | 1.6988 | 3.1008 | 3.1760 | 3.2999 |
| (0.438, 0.083, −0.375) | 1.3773 | 1.4347 | 1.7073 | 3.1009 | 3.1718 | 3.3014 |
| (0.375, −0.333, −0.375) | 1.3859 | 1.4270 | 1.7738 | 3.1010 | 3.2670 | 3.4519 |
| (0.438, −0.417, 0.375) | 1.3630 | 1.4404 | 1.7630 | 3.1010 | 3.1825 | 3.5092 |
| (0, 0.167, 0.5) | 1.5340 | 1.5731 | 1.8063 | 3.4099 | 3.6529 | 3.6675 |
| (0.438, 0.25, −0.375) | 1.3674 | 1.4105 | 1.7334 | 3.1012 | 3.1688 | 3.3697 |
| (0.375, −0.083, 0.25) | 1.3987 | 1.4385 | 1.7162 | 3.1013 | 3.2583 | 3.3561 |
| (0.438, 0.25, −0.25) | 1.3705 | 1.3847 | 1.7229 | 3.1014 | 3.1692 | 3.3723 |
| (0.375, 0.167, 0.25) | 1.4291 | 1.4351 | 1.7246 | 3.1015 | 3.2331 | 3.3556 |
| (0.375, −0.417, −0.25) | 1.3876 | 1.4049 | 1.7712 | 3.1015 | 3.2700 | 3.4669 |
| (0.438, 0, −0.375) | 1.3827 | 1.4510 | 1.7097 | 3.1015 | 3.1730 | 3.2899 |
| (0.375, 0.167, −0.125) | 1.3897 | 1.4080 | 1.7020 | 3.1016 | 3.2309 | 3.3551 |
| (0.375, 0.5, −0.25) | 1.3830 | 1.3956 | 1.7684 | 3.1017 | 3.2690 | 3.4977 |
| (0.375, 0.25, 0.125) | 1.4082 | 1.4174 | 1.7340 | 3.1020 | 3.2337 | 3.3738 |
| (0.438, −0.167, −0.25) | 1.3474 | 1.4521 | 1.7358 | 3.1020 | 3.1789 | 3.3168 |
| (0.438, 0.417, 0.375) | 1.3695 | 1.4421 | 1.7705 | 3.1021 | 3.1693 | 3.3999 |
| (0.438, 0.417, 0.25) | 1.3694 | 1.4355 | 1.7696 | 3.1022 | 3.1710 | 3.3701 |
| (0.375, 0.25, 0) | 1.3993 | 1.4046 | 1.7229 | 3.1025 | 3.2309 | 3.3827 |
| (0.375, −0.25, 0.5) | 1.3936 | 1.4398 | 1.7651 | 3.1025 | 3.2634 | 3.4284 |
| (0.375, 0.083, −0.125) | 1.3847 | 1.4161 | 1.6945 | 3.1026 | 3.2392 | 3.3297 |
| (0.375, −0.083, 0.375) | 1.4191 | 1.4472 | 1.7307 | 3.1027 | 3.2501 | 3.3734 |
| (0.375, −0.083, 0.125) | 1.3714 | 1.4366 | 1.7067 | 3.1028 | 3.2625 | 3.3238 |
| (0.375, −0.333, 0.5) | 1.3845 | 1.4300 | 1.7707 | 3.1029 | 3.2683 | 3.4741 |
| (0.438, 0.5, 0.375) | 1.3630 | 1.4432 | 1.7695 | 3.1029 | 3.1748 | 3.4564 |
| (0.125, 0.333, 0.25) | 1.4923 | 1.5568 | 1.8045 | 3.3509 | 3.5704 | 3.6305 |
| (0.438, −0.417, 0) | 1.3674 | 1.4074 | 1.7605 | 3.1030 | 3.1834 | 3.3954 |
| (0.438, −0.083, −0.25) | 1.3454 | 1.4494 | 1.7145 | 3.1030 | 3.1786 | 3.3020 |
| (0.375, 0.25, 0.25) | 1.4185 | 1.4275 | 1.7476 | 3.1031 | 3.2390 | 3.3545 |
| (0.375, 0.5, −0.375) | 1.3801 | 1.4089 | 1.7735 | 3.1032 | 3.2664 | 3.5475 |
| (0.375, 0, 0.375) | 1.4341 | 1.4508 | 1.7207 | 3.1034 | 3.2391 | 3.3572 |
| (0.375, −0.167, 0.375) | 1.4051 | 1.4391 | 1.7436 | 3.1036 | 3.2628 | 3.3962 |
| (0.438, −0.25, −0.125) | 1.3214 | 1.4369 | 1.7430 | 3.1037 | 3.1845 | 3.3482 |
| (0.438, −0.167, −0.125) | 1.3032 | 1.4428 | 1.7221 | 3.1038 | 3.1855 | 3.3224 |
| (0.375, 0.5, −0.125) | 1.3753 | 1.3981 | 1.7640 | 3.1039 | 3.2657 | 3.4524 |
| (0.375, 0.417, −0.125) | 1.3663 | 1.3885 | 1.7566 | 3.1040 | 3.2596 | 3.4480 |
| (0.5, 0.083, −0.25) | 1.3486 | 1.4236 | 1.6915 | 3.1040 | 3.1298 | 3.3102 |
| (0.375, 0.333, 0) | 1.3820 | 1.3997 | 1.7446 | 3.1041 | 3.2436 | 3.4023 |
| (0.438, 0.5, 0.125) | 1.3661 | 1.4216 | 1.7656 | 3.1041 | 3.1771 | 3.3916 |
| (0.438, −0.25, 0.125) | 1.3761 | 1.4125 | 1.7266 | 3.1041 | 3.1928 | 3.3635 |
| (0.5, 0.083, 0.125) | 1.3048 | 1.4366 | 1.6904 | 3.1041 | 3.1299 | 3.2945 |
| (0.375, 0.333, 0.125) | 1.3909 | 1.4147 | 1.7553 | 3.1042 | 3.2431 | 3.3803 |
| (0.375, −0.167, 0.5) | 1.4073 | 1.4504 | 1.7555 | 3.1043 | 3.2534 | 3.3911 |
| (0.375, −0.25, −0.375) | 1.3894 | 1.4427 | 1.7693 | 3.1043 | 3.2594 | 3.4087 |
| (0.375, 0.083, 0.375) | 1.4423 | 1.4476 | 1.7212 | 3.1044 | 3.2350 | 3.3443 |
| (0.375, 0.417, −0.25) | 1.3818 | 1.3883 | 1.7606 | 3.1044 | 3.2623 | 3.4866 |
| (0.375, 0.25, −0.125) | 1.3836 | 1.4029 | 1.7206 | 3.1045 | 3.2356 | 3.3867 |
| (0.438, −0.333, 0.25) | 1.3843 | 1.4202 | 1.7467 | 3.1046 | 3.1880 | 3.4396 |
| (0, 0.333, 0.5) | 1.5270 | 1.5647 | 1.8028 | 3.4173 | 3.6592 | 3.6828 |
| (0.5, 0.167, −0.125) | 1.3384 | 1.4107 | 1.6986 | 3.1047 | 3.1338 | 3.3129 |
| (0.375, 0.167, 0.375) | 1.4359 | 1.4407 | 1.7350 | 3.1049 | 3.2388 | 3.3369 |
| (0.375, −0.333, −0.25) | 1.3786 | 1.4256 | 1.7701 | 3.1050 | 3.2659 | 3.4285 |
| (0.375, −0.417, 0.5) | 1.3821 | 1.4226 | 1.7748 | 3.1050 | 3.2666 | 3.5251 |
| (0.375, 0.333, −0.125) | 1.3752 | 1.3916 | 1.7413 | 3.1053 | 3.2480 | 3.4214 |
| (0.375, 0.417, 0) | 1.3605 | 1.4050 | 1.7589 | 3.1053 | 3.2538 | 3.4143 |
| (0.375, 0.25, 0.375) | 1.4205 | 1.4318 | 1.7551 | 3.1057 | 3.2455 | 3.3421 |
| (0.438, 0.5, 0.25) | 1.3701 | 1.4364 | 1.7684 | 3.1058 | 3.1735 | 3.4150 |
| (0.375, 0.333, 0.25) | 1.4034 | 1.4238 | 1.7669 | 3.1059 | 3.2462 | 3.3621 |
| (0, 0, 0) | 1.5446 | 1.5850 | 1.8014 | 3.3837 | 3.5180 | 3.6770 |
| (0.375, 0.417, −0.375) | 1.3888 | 1.3999 | 1.7681 | 3.1062 | 3.2592 | 3.4956 |
| (0.375, −0.25, 0.375) | 1.3959 | 1.4305 | 1.7546 | 3.1062 | 3.2701 | 3.4322 |
| (0.438, −0.25, 0) | 1.3411 | 1.4267 | 1.7312 | 3.1062 | 3.1892 | 3.3580 |
| (0.438, −0.333, 0) | 1.3603 | 1.4170 | 1.7491 | 3.1064 | 3.1852 | 3.3882 |
| (0.125, 0.333, 0.5) | 1.4897 | 1.5582 | 1.8010 | 3.3530 | 3.5808 | 3.6271 |
| (0.125, 0, −0.25) | 1.5170 | 1.5517 | 1.8006 | 3.3477 | 3.5405 | 3.6254 |

BoltzTraP2 returned 1.8309 eV for the valence band's top and 3.0766 eV for the conduction band's bottom. Their difference is a gap of 1.246 eV, against 1.238 eV in the run that relaxed the cell, which had rVV10 and other settings. A semilocal gap is too narrow, and a hybrid functional widens it by mixing in exact exchange. In separate runs in our DFT code, the dielectric-dependent hybrid of r²SCAN made this state's gap 1.977 eV wider than r²SCAN did, so for transport the two sides were moved that much further apart. That matters only for carriers that heat excites across it, and leaves the masses as they are.

A series can swing between its points, so 40 further k-points beside the edges were calculated and kept out of the fit:

| k | V1 calculated | V1 fitted | C1 calculated | C1 fitted |
| --- | --- | --- | --- | --- |
| (−0.005, 0.005, 0.482) | 1.8308 | 1.8307 | 3.4070 | 3.4070 |
| (0.014, −0.026, 0.487) | 1.8302 | 1.8301 | 3.4063 | 3.4063 |
| (−0.035, −0.016, −0.452) | 1.8280 | 1.8278 | 3.4018 | 3.4017 |
| (0.028, −0.068, −0.412) | 1.8236 | 1.8228 | 3.4047 | 3.4049 |
| (−0.005, −0.495, −0.018) | 1.8200 | 1.8200 | 3.4247 | 3.4246 |
| (0.014, 0.474, −0.013) | 1.8191 | 1.8190 | 3.4237 | 3.4236 |
| (−0.035, 0.484, 0.048) | 1.8173 | 1.8170 | 3.4187 | 3.4186 |
| (0.028, 0.432, 0.088) | 1.8166 | 1.8159 | 3.4199 | 3.4195 |
| (−0.005, −0.495, 0.232) | 1.8191 | 1.8190 | 3.4234 | 3.4234 |
| (0.014, 0.474, 0.237) | 1.8205 | 1.8203 | 3.4225 | 3.4224 |
| (−0.035, 0.484, 0.298) | 1.8155 | 1.8153 | 3.4174 | 3.4173 |
| (0.028, 0.432, 0.338) | 1.8188 | 1.8184 | 3.4181 | 3.4180 |
| (−0.005, −0.495, 0.482) | 1.8216 | 1.8216 | 3.4215 | 3.4215 |
| (0.014, 0.474, 0.487) | 1.8213 | 1.8212 | 3.4206 | 3.4206 |
| (−0.035, 0.484, −0.452) | 1.8214 | 1.8213 | 3.4159 | 3.4160 |
| (0.028, 0.432, −0.412) | 1.8163 | 1.8161 | 3.4173 | 3.4173 |
| (0.12, −0.495, 0.232) | 1.8198 | 1.8197 | 3.3613 | 3.3614 |
| (0.139, 0.474, 0.237) | 1.8197 | 1.8197 | 3.3416 | 3.3417 |
| (0.09, 0.484, 0.298) | 1.8234 | 1.8234 | 3.3868 | 3.3869 |
| (0.153, 0.432, 0.338) | 1.8189 | 1.8188 | 3.3261 | 3.3261 |
| (0.37, 0.005, −0.018) | 1.6950 | 1.6949 | 3.1026 | 3.1026 |
| (0.389, −0.026, −0.013) | 1.6934 | 1.6934 | 3.0952 | 3.0943 |
| (0.34, −0.016, 0.048) | 1.7065 | 1.7065 | 3.1229 | 3.1234 |
| (0.403, −0.068, 0.088) | 1.6947 | 1.6947 | 3.0891 | 3.0884 |
| (0.37, 0.005, 0.232) | 1.7061 | 1.7061 | 3.1010 | 3.1012 |
| (0.389, −0.026, 0.237) | 1.7029 | 1.7030 | 3.0930 | 3.0924 |
| (0.34, −0.016, 0.298) | 1.7261 | 1.7261 | 3.1217 | 3.1223 |
| (0.403, −0.068, 0.338) | 1.7148 | 1.7148 | 3.0921 | 3.0902 |
| (0.37, 0.171, −0.018) | 1.7025 | 1.7025 | 3.1006 | 3.1008 |
| (0.389, 0.14, −0.013) | 1.6943 | 1.6943 | 3.0914 | 3.0913 |
| (0.34, 0.15, 0.048) | 1.7061 | 1.7061 | 3.1165 | 3.1167 |
| (0.403, 0.099, 0.088) | 1.6903 | 1.6903 | 3.0864 | 3.0858 |
| (0.37, 0.171, 0.232) | 1.7246 | 1.7246 | 3.1034 | 3.1037 |
| (0.389, 0.14, 0.237) | 1.7148 | 1.7148 | 3.0962 | 3.0952 |
| (0.34, 0.15, 0.298) | 1.7323 | 1.7323 | 3.1213 | 3.1221 |
| (0.403, 0.099, 0.338) | 1.7148 | 1.7148 | 3.0953 | 3.0932 |
| (0.495, 0.005, −0.018) | 1.6757 | 1.6756 | 3.0791 | 3.0792 |
| (−0.486, −0.026, −0.013) | 1.6762 | 1.6762 | 3.0796 | 3.0796 |
| (0.465, −0.016, 0.048) | 1.6776 | 1.6776 | 3.0776 | 3.0780 |
| (−0.472, −0.068, 0.088) | 1.6801 | 1.6801 | 3.0850 | 3.0849 |

Over all the bands, weighted by how near each level is to its edge, the root mean square miss is 0.8 meV. The series overshoots the calculated edges by 1 meV at most.

### Valleys and band edges

A valley is a minimum of a band's distance from the gap. Minima with a barrier of under 15 meV between them count as one valley, which is placed at a point of symmetry if it holds one, and its depth is that of its lowest point. These lie within 0.3 eV of their edge. Copies are those that symmetry makes, less any that are joined in that way, and more copies or bands hold more carriers at the same energy.

| Carriers | k | Depth (eV) | Copies | Bands |
| --- | --- | --- | --- | --- |
| holes | (0, 0, 0.5) | 0.000 | 1 | 1 |
| holes | (0, 0.5, 0.5) | 0.007 | 1 | 1 |
| holes | (0, 0, 0) | 0.246 | 1 | 1 |
| holes | (0, 0, 0) | 0.286 | 1 | 1 |
| electrons | (0.5, 0, 0) | 0.000 | 1 | 1 |
| electrons | (0.5, 0, 0.5) | 0.195 | 1 | 1 |

The highest valence band is 0.16 eV wide among the calculated points, and the lowest conduction band 0.35 eV.

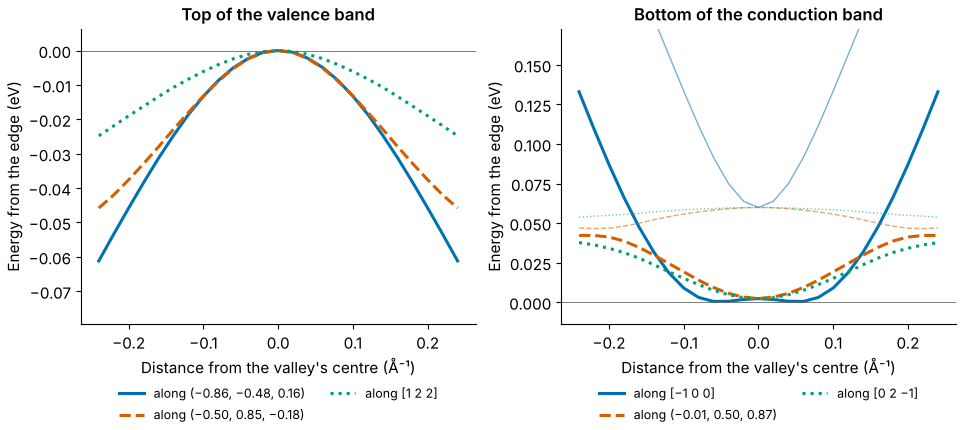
The interpolated bands of Pd2SCl6 (S4) near each edge, in r²SCAN, along the three principal axes of that side's conductivity. Thick lines are the band at the edge, and thin ones any of the next three that come into view. The two panels have their own scales.

The band at the holes' edge, in eV from that edge, through k = (0, 0, 0.5):

| Distance (Å⁻¹) | Along (−0.86, −0.48, 0.16) | Along (−0.50, 0.85, −0.18) | Along [1 2 2] |
| --- | --- | --- | --- |
| −0.24 | −0.0612 | −0.0458 | −0.0248 |
| −0.22 | −0.0534 | −0.0420 | −0.0219 |
| −0.20 | −0.0458 | −0.0376 | −0.0190 |
| −0.18 | −0.0384 | −0.0329 | −0.0162 |
| −0.16 | −0.0313 | −0.0280 | −0.0134 |
| −0.14 | −0.0247 | −0.0229 | −0.0107 |
| −0.12 | −0.0186 | −0.0180 | −0.0083 |
| −0.10 | −0.0133 | −0.0132 | −0.0061 |
| −0.08 | −0.0087 | −0.0089 | −0.0041 |
| −0.06 | −0.0050 | −0.0052 | −0.0024 |
| −0.04 | −0.0023 | −0.0024 | −0.0011 |
| −0.02 | −0.0005 | −0.0006 | −0.0003 |
| 0.00 | 0.0000 | 0.0000 | 0.0000 |
| 0.02 | −0.0005 | −0.0006 | −0.0003 |
| 0.04 | −0.0023 | −0.0024 | −0.0011 |
| 0.06 | −0.0050 | −0.0052 | −0.0024 |
| 0.08 | −0.0087 | −0.0089 | −0.0041 |
| 0.10 | −0.0133 | −0.0132 | −0.0061 |
| 0.12 | −0.0186 | −0.0180 | −0.0083 |
| 0.14 | −0.0247 | −0.0229 | −0.0107 |
| 0.16 | −0.0313 | −0.0280 | −0.0134 |
| 0.18 | −0.0384 | −0.0329 | −0.0162 |
| 0.20 | −0.0458 | −0.0376 | −0.0190 |
| 0.22 | −0.0534 | −0.0420 | −0.0219 |
| 0.24 | −0.0612 | −0.0458 | −0.0248 |

Its rise is its mean move away from the gap at ±0.04 Å⁻¹, and a parabola has m/mₑ = 3.81 eV Å² × k² over that rise. These masses are the fitted series' at this one point, and the next section's average over all the warm carriers.

| Along | Rise (meV) | Mass (mₑ) |
| --- | --- | --- |
| (−0.86, −0.48, 0.16) | 2.30 | 2.7 |
| (−0.50, 0.85, −0.18) | 2.40 | 2.5 |
| [1 2 2] | 1.10 | 5.5 |

The band at the electrons' edge, in eV from that edge, through k = (0.5, 0, 0):

| Distance (Å⁻¹) | Along [−1 0 0] | Along (−0.01, 0.50, 0.87) | Along [0 2 −1] |
| --- | --- | --- | --- |
| −0.24 | 0.1330 | 0.0422 | 0.0377 |
| −0.22 | 0.1095 | 0.0422 | 0.0362 |
| −0.20 | 0.0871 | 0.0412 | 0.0341 |
| −0.18 | 0.0663 | 0.0387 | 0.0314 |
| −0.16 | 0.0477 | 0.0347 | 0.0279 |
| −0.14 | 0.0317 | 0.0298 | 0.0237 |
| −0.12 | 0.0187 | 0.0245 | 0.0193 |
| −0.10 | 0.0090 | 0.0192 | 0.0151 |
| −0.08 | 0.0030 | 0.0139 | 0.0111 |
| −0.06 | 0.0005 | 0.0093 | 0.0075 |
| −0.04 | 0.0006 | 0.0056 | 0.0047 |
| −0.02 | 0.0017 | 0.0032 | 0.0029 |
| 0.00 | 0.0023 | 0.0023 | 0.0023 |
| 0.02 | 0.0017 | 0.0032 | 0.0029 |
| 0.04 | 0.0006 | 0.0056 | 0.0047 |
| 0.06 | 0.0005 | 0.0093 | 0.0075 |
| 0.08 | 0.0030 | 0.0139 | 0.0111 |
| 0.10 | 0.0090 | 0.0192 | 0.0151 |
| 0.12 | 0.0187 | 0.0245 | 0.0193 |
| 0.14 | 0.0317 | 0.0298 | 0.0237 |
| 0.16 | 0.0477 | 0.0347 | 0.0279 |
| 0.18 | 0.0663 | 0.0387 | 0.0314 |
| 0.20 | 0.0871 | 0.0412 | 0.0341 |
| 0.22 | 0.1095 | 0.0422 | 0.0362 |
| 0.24 | 0.1330 | 0.0422 | 0.0377 |

Its rises and masses are found in the same way.

| Along | Rise (meV) | Mass (mₑ) |
| --- | --- | --- |
| [−1 0 0] | −1.70 | bends towards the gap |
| (−0.01, 0.50, 0.87) | 3.30 | 1.8 |
| [0 2 −1] | 2.40 | 2.5 |

### Effective masses

The mass that counts for conduction averages over every valley and band that the carriers occupy. With one time τ between collisions, σ = ne²τ/m, so the calculated σ/τ and n give the tensor 1/m without any knowledge of τ.

For holes at 300 K, BoltzTraP2 returned these densities and conductivities, with σ/τ in 10¹⁶ S/(m s):

| Fermi level into the band (eV) | Holes per cm³ | xx | xy | xz | yy | yz | zz |
| --- | --- | --- | --- | --- | --- | --- | --- |
| −0.280 | 1.45×10¹⁶ | 0.0046 | 0.0004 | −0.0003 | 0.0039 | −0.0006 | 0.0015 |
| −0.260 | 3.14×10¹⁶ | 0.0099 | 0.0009 | −0.0005 | 0.0085 | −0.0014 | 0.0033 |
| −0.240 | 6.80×10¹⁶ | 0.0215 | 0.0019 | −0.0012 | 0.0184 | −0.0030 | 0.0071 |
| −0.220 | 1.47×10¹⁷ | 0.0467 | 0.0042 | −0.0026 | 0.0398 | −0.0065 | 0.0154 |
| −0.200 | 3.20×10¹⁷ | 0.1012 | 0.0090 | −0.0055 | 0.0863 | −0.0142 | 0.0334 |
| −0.180 | 6.92×10¹⁷ | 0.2194 | 0.0195 | −0.0120 | 0.1871 | −0.0307 | 0.0723 |
| −0.160 | 1.50×10¹⁸ | 0.4752 | 0.0423 | −0.0261 | 0.4052 | −0.0666 | 0.1567 |
| −0.140 | 3.25×10¹⁸ | 1.0291 | 0.0916 | −0.0564 | 0.8771 | −0.1441 | 0.3393 |
| −0.120 | 7.03×10¹⁸ | 2.2254 | 0.1980 | −0.1221 | 1.8952 | −0.3115 | 0.7334 |
| −0.100 | 1.52×10¹⁹ | 4.7994 | 0.4264 | −0.2635 | 4.0804 | −0.6708 | 1.5803 |
| −0.080 | 3.27×10¹⁹ | 10.2910 | 0.9116 | −0.5660 | 8.7176 | −1.4336 | 3.3821 |
| −0.060 | 6.96×10¹⁹ | 21.7986 | 1.9195 | −1.2035 | 18.3252 | −3.0156 | 7.1362 |

Between those rows, the 1.0×10¹⁷ holes per cm³ of a net doping of 10¹⁷ have this σ/τ, in the same unit:

```
    0.031682     0.002821    -0.001737
    0.002821     0.027021    -0.004441
   -0.001737    -0.004441     0.010449
```

Dividing by ne²/mₑ = 0.2818, also in that unit, gives 1/m in 1/mₑ:

```
    0.11243     0.01001    -0.00616
    0.01001     0.09589    -0.01576
   -0.00616    -0.01576     0.03708
```

Its principal masses are 8.4 along (0.86, 0.48, −0.16), 11 along (−0.50, 0.85, −0.18) and over 30 along [1 2 2]. The conductivity mass of grains side by side is their harmonic mean, 12.2 mₑ. The Fermi level lies 0.230 eV from the edge, inside the gap, where one parabolic band of free electrons would hold 3.43×10¹⁵ per cm³. The density-of-states mass is therefore (1.00×10¹⁷/3.43×10¹⁵)^(2/3) = 9.47 mₑ.

With four different tenths of the k-points left out of the fit, though never the two at the edges, the conductivity mass is 12.29, 12.24, 12.24 and 12.32. Its largest change, 0.096 mₑ, is taken as the error from the sampling.

For electrons at 300 K, BoltzTraP2 returned these densities and conductivities, with σ/τ in 10¹⁶ S/(m s):

| Fermi level into the band (eV) | Electrons per cm³ | xx | xy | xz | yy | yz | zz |
| --- | --- | --- | --- | --- | --- | --- | --- |
| −0.280 | 1.19×10¹⁶ | 0.0335 | 0.0004 | 0.0001 | 0.0005 | 0.0001 | 0.0006 |
| −0.260 | 2.57×10¹⁶ | 0.0727 | 0.0008 | 0.0002 | 0.0010 | 0.0003 | 0.0014 |
| −0.240 | 5.58×10¹⁶ | 0.1575 | 0.0017 | 0.0004 | 0.0022 | 0.0007 | 0.0030 |
| −0.220 | 1.21×10¹⁷ | 0.3413 | 0.0036 | 0.0008 | 0.0048 | 0.0015 | 0.0065 |
| −0.200 | 2.62×10¹⁷ | 0.7398 | 0.0078 | 0.0017 | 0.0104 | 0.0033 | 0.0141 |
| −0.180 | 5.68×10¹⁷ | 1.6034 | 0.0170 | 0.0037 | 0.0226 | 0.0071 | 0.0306 |
| −0.160 | 1.23×10¹⁸ | 3.4740 | 0.0368 | 0.0081 | 0.0489 | 0.0155 | 0.0663 |
| −0.140 | 2.66×10¹⁸ | 7.5232 | 0.0798 | 0.0174 | 0.1057 | 0.0335 | 0.1433 |
| −0.120 | 5.76×10¹⁸ | 16.2745 | 0.1725 | 0.0375 | 0.2280 | 0.0723 | 0.3092 |
| −0.100 | 1.24×10¹⁹ | 35.1228 | 0.3720 | 0.0795 | 0.4895 | 0.1553 | 0.6636 |
| −0.080 | 2.67×10¹⁹ | 75.4208 | 0.7974 | 0.1648 | 1.0389 | 0.3302 | 1.4081 |
| −0.060 | 5.69×10¹⁹ | 160.2590 | 1.6883 | 0.3239 | 2.1544 | 0.6869 | 2.9178 |

Between those rows, the 1.0×10¹⁷ electrons per cm³ of a net doping of 10¹⁷ have this σ/τ, in the same unit:

```
    0.2824     0.0030     0.0007
    0.0030     0.0040     0.0013
    0.0007     0.0013     0.0054
```

Dividing by ne²/mₑ = 0.2818, also in that unit, gives 1/m in 1/mₑ:

```
    1.002     0.011     0.002
    0.011     0.014     0.004
    0.002     0.004     0.019
```

Its principal masses are 1.0 along [1 0 0], over 30 along (−0.01, 0.50, 0.87) and over 30 along [0 2 −1]. The conductivity mass of grains side by side is their harmonic mean, 2.90 mₑ. The Fermi level lies 0.225 eV from the edge, inside the gap, where one parabolic band of free electrons would hold 4.18×10¹⁵ per cm³. The density-of-states mass is therefore (1.00×10¹⁷/4.18×10¹⁵)^(2/3) = 8.30 mₑ.

With four different tenths of the k-points left out of the fit, though never the two at the edges, the conductivity mass is 2.978, 2.942, 2.944 and 2.952. Its largest change, 0.080 mₑ, is taken as the error from the sampling. BoltzTraP2's four fits and sums, for both carriers, took 17 s on 4 CPUs (AMD EPYC).

Hotter carriers reach further from the edge, where a band is no longer a parabola and other valleys begin:

| Carriers | T (K) | Lightest | Middle | Heaviest | Conductivity mass | Density-of-states mass |
| --- | --- | --- | --- | --- | --- | --- |
| holes | 300 | 8.40 | 10.7 | over 30 | 12.2 | 9.47 |
| holes | 600 | 13.5 | 19.6 | over 30 | 20.8 | 8.01 |
| holes | 900 | 16.0 | 28.0 | over 30 | 26.8 | 6.78 |
| electrons | 300 | 0.998 | over 30 | over 30 | 2.90 | 8.30 |
| electrons | 600 | 1.04 | over 30 | over 30 | 3.06 | 6.74 |
| electrons | 900 | 1.14 | over 30 | over 30 | 3.35 | 5.77 |

### The undoped crystal

A band holds carriers as N = 2(m kT/2πħ²)^(3/2) levels at its edge would, with m the density-of-states mass above. Heat then excites nᵢ = √(N_c N_v) exp(−E_g/2kT) of each kind. The gap is 1.246 + 1.977 = 3.223 eV, with the correction from the dielectric-dependent hybrid of r²SCAN, and is kept at its value for atoms at rest. Hybrids differ in how much exact exchange they mix in, and so in the gap. In the calculation of this polymorph's optics, HSE06 widens it by 2.565 − 1.238 = 1.327 eV. That would multiply nᵢ at 300 K by exp((1.977 − 1.327) eV/2kT), which is about 2.9×10⁵, and shows how uncertain nᵢ is.

| T (K) | N_c (per cm³) | N_v (per cm³) | E_g/2kT | nᵢ (per cm³) | Fermi level above the valence top (eV) |
| --- | --- | --- | --- | --- | --- |
| 300 | 6.00×10²⁰ | 7.32×10²⁰ | 62.33 | 5.64×10⁻⁷ | 1.614 |
| 600 | 1.24×10²¹ | 1.61×10²¹ | 31.17 | 4.13×10⁷ | 1.618 |
| 900 | 1.81×10²¹ | 2.30×10²¹ | 20.78 | 1.93×10¹² | 1.621 |

### Limits

A mass's error bar is its largest change when a tenth of the k-points is left out of the fit. That covers the sampling alone, and not the functional or the model. Along (−0.01, 0.50, 0.87) and [0 2 −1] the electrons' mass is over 3, so their motion that way would be by hopping, and band transport's values along it aren't to be believed. Two of the electrons' bands meet within 0.1 eV of the edge. The series rounds such a crossing, which can move the mass by more than its error bar. Spin–orbit coupling is left out of S4, though heavy elements make up much of a band edge in the run that relaxed the cell, so that side's mass is uncertain. No Boltzmann mobility is given for holes. The holes' conductivity mass is over 3 electron masses, so they would go only about an atomic spacing between collisions, and band transport doesn't describe them. No Boltzmann mobility is given for electrons. It would need the static permittivity and the elastic constants of this cell from DFT. Whether the crystal can be doped is a question for its defects.

## Thermoelectric transport in Pd2SCl6 (S4)

The bands are VASP's, in r²SCAN, with a Hubbard U where the polymorph has one.

The values are those of state S4, which stands for the polymorph. The bands, and any rates of scattering, are those of the calculation of the carriers.

### From the bands alone

The Seebeck coefficient S is the mean entropy that a carrier takes with it, over its charge. It depends on how the time between collisions changes with energy, and not on its size, so with few carriers, all of one kind, the bands nearly settle it. Rigid bands are filled to each doping. Two simple models show how much it hangs on the scattering: one time for all carriers, and a rate in proportion to the density of states, as sound waves give. σ/τ is the conductivity for each second of that one time. A mean S is tr(σS)/tr σ, in which each direction counts by its conductivity, so off-diagonal terms can put it outside the three entries shown. The second model's rate can turn the sign of S, which is that model's doing and no prediction. Where heat excites about as many carriers as the doping gives, electrons and holes cancel in S, which then hangs on the gap and on the ratio of their times.

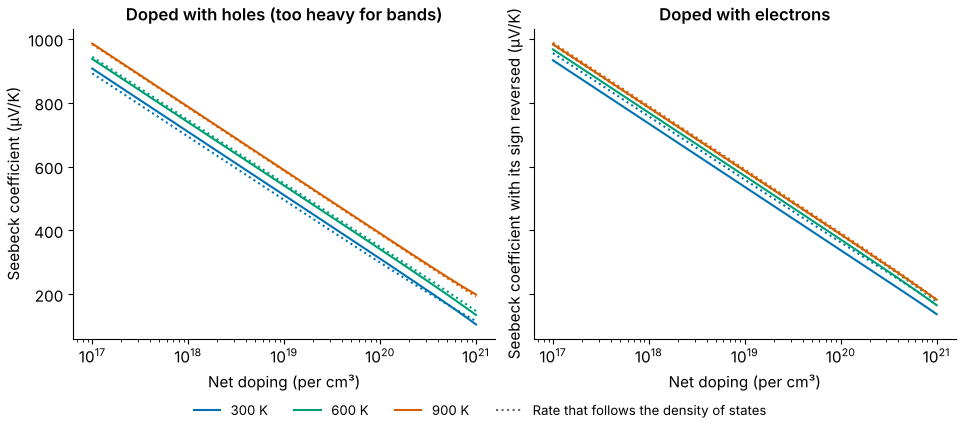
The Seebeck coefficient of Pd2SCl6 (S4) from its bands alone, for grains side by side. Solid lines give every carrier the same time between collisions, and dotted ones a rate of scattering in proportion to the density of states. Where the carriers are too heavy for bands, the values are only formal.

With holes, which are too heavy for band transport, so that these are formal values, BoltzTraP2's sums give the following, with S in μV/K:

| T (K) | Net doping per cm³ | Fermi level into the band (eV) | S xx | S yy | S zz | Mean S | Mean S in the second model | σ/τ (S/(m s)) |
| --- | --- | --- | --- | --- | --- | --- | --- | --- |
| 300 | 10¹⁷ | −0.230 | +920 | +893 | +906 | +907 | +892 | 2.31×10¹⁴ |
| 300 | 3×10¹⁷ | −0.202 | +826 | +799 | +812 | +813 | +798 | 6.91×10¹⁴ |
| 300 | 10¹⁸ | −0.170 | +722 | +695 | +708 | +709 | +694 | 2.30×10¹⁵ |
| 300 | 3×10¹⁸ | −0.142 | +627 | +600 | +613 | +614 | +599 | 6.91×10¹⁵ |
| 300 | 10¹⁹ | −0.111 | +523 | +497 | +510 | +511 | +496 | 2.30×10¹⁶ |
| 300 | 3×10¹⁹ | −0.082 | +428 | +402 | +415 | +416 | +402 | 6.86×10¹⁶ |
| 300 | 10²⁰ | −0.050 | +324 | +298 | +311 | +312 | +299 | 2.24×10¹⁷ |
| 300 | 3×10²⁰ | −0.020 | +227 | +202 | +214 | +215 | +209 | 6.37×10¹⁷ |
| 300 | 10²¹ | +0.020 | +114 | +96 | +104 | +105 | +116 | 1.75×10¹⁸ |
| 600 | 10¹⁷ | −0.501 | +951 | +924 | +928 | +937 | +944 | 1.35×10¹⁴ |
| 600 | 3×10¹⁷ | −0.444 | +856 | +829 | +833 | +843 | +850 | 4.06×10¹⁴ |
| 600 | 10¹⁸ | −0.382 | +753 | +725 | +730 | +739 | +746 | 1.35×10¹⁵ |
| 600 | 3×10¹⁸ | −0.325 | +658 | +631 | +635 | +644 | +651 | 4.06×10¹⁵ |
| 600 | 10¹⁹ | −0.263 | +554 | +527 | +531 | +541 | +548 | 1.35×10¹⁶ |
| 600 | 3×10¹⁹ | −0.206 | +459 | +432 | +436 | +446 | +453 | 4.04×10¹⁶ |
| 600 | 10²⁰ | −0.142 | +355 | +328 | +331 | +341 | +349 | 1.33×10¹⁷ |
| 600 | 3×10²⁰ | −0.082 | +259 | +231 | +234 | +245 | +254 | 3.83×10¹⁷ |
| 600 | 10²¹ | −0.009 | +152 | +118 | +120 | +135 | +148 | 1.10×10¹⁸ |
| 900 | 10¹⁷ | −0.779 | +1015 | +951 | +954 | +986 | +983 | 1.05×10¹⁴ |
| 900 | 3×10¹⁷ | −0.694 | +920 | +856 | +860 | +891 | +889 | 3.15×10¹⁴ |
| 900 | 10¹⁸ | −0.600 | +817 | +752 | +756 | +787 | +785 | 1.05×10¹⁵ |
| 900 | 3×10¹⁸ | −0.515 | +722 | +657 | +661 | +693 | +690 | 3.15×10¹⁵ |
| 900 | 10¹⁹ | −0.422 | +618 | +554 | +557 | +589 | +587 | 1.05×10¹⁶ |
| 900 | 3×10¹⁹ | −0.336 | +524 | +459 | +462 | +494 | +492 | 3.14×10¹⁶ |
| 900 | 10²⁰ | −0.241 | +421 | +355 | +358 | +391 | +388 | 1.04×10¹⁷ |
| 900 | 3×10²⁰ | −0.153 | +328 | +259 | +263 | +297 | +294 | 3.02×10¹⁷ |
| 900 | 10²¹ | −0.045 | +234 | +153 | +156 | +199 | +193 | 9.14×10¹⁷ |

With four different tenths of the k-points left out of the fit, the mean S at 300 K and 10¹⁹ holes per cm³ is +510.8, +510.5, +510.6 and +511.2.

With electrons, BoltzTraP2's sums give the following, with S in μV/K:

| T (K) | Net doping per cm³ | Fermi level into the band (eV) | S xx | S yy | S zz | Mean S | Mean S in the second model | σ/τ (S/(m s)) |
| --- | --- | --- | --- | --- | --- | --- | --- | --- |
| 300 | 10¹⁷ | −0.225 | −937 | −839 | −832 | −933 | −956 | 9.72×10¹⁴ |
| 300 | 3×10¹⁷ | −0.196 | −842 | −744 | −738 | −839 | −861 | 2.92×10¹⁵ |
| 300 | 10¹⁸ | −0.165 | −738 | −641 | −634 | −735 | −758 | 9.72×10¹⁵ |
| 300 | 3×10¹⁸ | −0.137 | −644 | −546 | −539 | −640 | −663 | 2.92×10¹⁶ |
| 300 | 10¹⁹ | −0.106 | −540 | −442 | −435 | −537 | −559 | 9.72×10¹⁶ |
| 300 | 3×10¹⁹ | −0.077 | −445 | −347 | −340 | −442 | −465 | 2.91×10¹⁷ |
| 300 | 10²⁰ | −0.045 | −341 | −243 | −235 | −338 | −363 | 9.67×10¹⁷ |
| 300 | 3×10²⁰ | −0.013 | −246 | −148 | −137 | −243 | −271 | 2.87×10¹⁸ |
| 300 | 10²¹ | +0.032 | −139 | −51 | −24 | −138 | −166 | 9.46×10¹⁸ |
| 600 | 10¹⁷ | −0.487 | −968 | −978 | −919 | −968 | −983 | 9.20×10¹⁴ |
| 600 | 3×10¹⁷ | −0.431 | −873 | −883 | −824 | −873 | −888 | 2.76×10¹⁵ |
| 600 | 10¹⁸ | −0.368 | −770 | −779 | −721 | −769 | −784 | 9.20×10¹⁵ |
| 600 | 3×10¹⁸ | −0.311 | −675 | −685 | −626 | −674 | −690 | 2.76×10¹⁶ |
| 600 | 10¹⁹ | −0.249 | −571 | −581 | −522 | −571 | −586 | 9.20×10¹⁶ |
| 600 | 3×10¹⁹ | −0.192 | −476 | −488 | −428 | −476 | −491 | 2.76×10¹⁷ |
| 600 | 10²⁰ | −0.128 | −372 | −387 | −326 | −372 | −386 | 9.18×10¹⁷ |
| 600 | 3×10²⁰ | −0.067 | −275 | −303 | −236 | −275 | −289 | 2.74×10¹⁸ |
| 600 | 10²¹ | +0.012 | −165 | −239 | −162 | −166 | −176 | 8.99×10¹⁸ |
| 900 | 10¹⁷ | −0.760 | −982 | −1081 | −1046 | −984 | −988 | 8.42×10¹⁴ |
| 900 | 3×10¹⁷ | −0.675 | −887 | −987 | −951 | −889 | −894 | 2.52×10¹⁵ |
| 900 | 10¹⁸ | −0.582 | −784 | −883 | −848 | −785 | −790 | 8.42×10¹⁵ |
| 900 | 3×10¹⁸ | −0.496 | −689 | −788 | −753 | −691 | −695 | 2.52×10¹⁶ |
| 900 | 10¹⁹ | −0.403 | −585 | −685 | −650 | −587 | −591 | 8.41×10¹⁶ |
| 900 | 3×10¹⁹ | −0.317 | −490 | −590 | −556 | −492 | −497 | 2.52×10¹⁷ |
| 900 | 10²⁰ | −0.222 | −386 | −488 | −455 | −388 | −392 | 8.38×10¹⁷ |
| 900 | 3×10²⁰ | −0.132 | −290 | −398 | −368 | −292 | −295 | 2.50×10¹⁸ |
| 900 | 10²¹ | −0.022 | −181 | −306 | −293 | −183 | −184 | 8.06×10¹⁸ |

With four different tenths of the k-points left out of the fit, the mean S at 300 K and 10¹⁹ electrons per cm³ is −538.5, −537.7, −537.8 and −538.3.

### Limits

The error bar on a Seebeck coefficient from the bands alone is its largest change when a tenth of the k-points is left out of the fit. That covers the sampling alone, and not the functional or the model. Along (−0.01, 0.50, 0.87) and [0 2 −1] the electrons' mass is over 3, so their motion that way would be by hopping, and band transport's values along it aren't to be believed. Two of the electrons' bands meet within 0.1 eV of the edge. The series rounds such a crossing, which can move the mass by more than its error bar. Spin–orbit coupling is left out of S4, though heavy elements make up much of a band edge in the run that relaxed the cell, so that side's mass is uncertain. No power factor is given for holes. The holes' conductivity mass is over 3 electron masses, so they would go only about an atomic spacing between collisions, and band transport doesn't describe them. No power factor is given for electrons. It would need the static permittivity and the elastic constants of this cell from DFT. The holes are so heavy that they may hop, and the Seebeck coefficient of a band then doesn't apply. The bands are taken as rigid, and as they are at 0 K. Whether the crystal can be doped so far, or survives these temperatures, isn't decided here.
